# Simulated properties of RbXeF3, polymorph S37

The nominal charges in RbXeF3 are Rb +1, Xe +2 and F -1. A structure search gave the polymorphs and their orderings their names. “The learned potential” is the interatomic potential of that search. PET-MAD and PET-OMat are open learned potentials, and are named wherever they're used. Our DFT code, like VASP, is a plane-wave DFT code. These logs supplement a report on the compound, whose other calculations supply the inputs that aren't derived here.

S37, an ordered state, as relaxed in r²SCAN+rVV10 with no U, in fractional coordinates:
P21; a 4.229, b 5.485, c 9.519, α 90.0, β 99.5, γ 90.0
Rb 2a 0.807 0.213 0.094
Xe 2a 0.690 0.201 0.652
F 2a 0.553 0.389 0.326
F 2a 0.246 0.217 0.914
F 2a 0.062 0.007 0.375
Rb has 6 F at 2.69–2.95 Å; Xe has 2 F at 2.02 Å.
By those neighbours, the Rb polyhedra share corners and edges with one another and form sheets; no two Xe share an anion. All the bonds between cations and anions together form sheets.

A calculation below may use another cell or other axes, or relax the structure again.

## Vibrations at the zone centre, in DFT: polymorph S37 of RbXeF3

### The relaxed cell

Frequencies are curvatures of the energy at its minimum, and a low one moves a lot with a small error in the structure. So the cell and the atoms were relaxed again with the settings that give the forces: r²SCAN+rVV10 in our DFT code, with projector-augmented waves up to 500 eV and a mesh of 6×4×3 k-points through Γ. All the runs here are without spin polarisation or spin–orbit coupling. Our DFT code's steps follow, between which the energy can also shift slightly as the basis follows the cell. The aim was forces under 0.004 eV/Å and stresses under 0.01 GPa.

| Step | Energy above the lowest (meV/atom) | Largest force component (eV/Å) | Pressure (GPa) |
| --- | --- | --- | --- |
| 1 | 0.205 | 0.0586 | -0.199 |
| 2 | 0.118 | 0.0244 | 0.014 |
| 3 | 0.066 | 0.0110 | -0.020 |
| 4 | 0.026 | 0.0126 | -0.017 |
| 5 | 0.002 | 0.0040 | -0.007 |
| 6 | 0.000 | 0.0010 | -0.001 |

The volume went from 21.777 to 21.609 Å³ per atom. The total energy at rest is -2222.9915 eV per atom, which compares only with runs of the same build and settings. The space group is P2_1 and the point group 2. The gap on this mesh is 2.39 eV. The primitive cell that it returned, averaged over that symmetry, has these vectors, as rows in Å. They fix the Cartesian axes x, y and z of every tensor below:

```
 4.2125   0.0000  -0.0317
 0.0000   5.4748   0.0000
-1.6340   0.0000   9.3822
```

These are also the axes a, b and c to which the modes' labels refer.

| Atom | Fractional coordinates in the primitive cell |
| --- | --- |
| F1 | 0.54201 0.38613 0.32213 |
| F2 | 0.24811 0.21926 0.91387 |
| F3 | 0.45799 0.88613 0.67787 |
| F4 | 0.75189 0.71926 0.08613 |
| F5 | 0.06684 0.00700 0.37967 |
| F6 | 0.93316 0.50700 0.62033 |
| Rb1 | 0.81493 0.21542 0.09485 |
| Rb2 | 0.18507 0.71542 0.90515 |
| Xe1 | 0.69180 0.19985 0.65140 |
| Xe2 | 0.30820 0.69985 0.34860 |

### Displaced cells and force constants

Each atom that symmetry doesn't relate to an earlier one was moved by 0.015 Å, in as many directions as its site's symmetry needs, and in both senses unless symmetry turns one into the other. That takes 30 cells, where there would be 60 without symmetry. Our DFT code returned these energies in eV (at zero smearing) and forces along x, y and z in eV/Å, with the shifts in Å:

```
at rest; energy -22229.914654
F1 0.00044 -0.00030 0.00011
F2 0.00042 0.00009 0.00012
F3 -0.00044 -0.00030 -0.00011
F4 -0.00042 0.00009 -0.00012
F5 -0.00053 0.00102 -0.00006
F6 0.00053 0.00102 0.00006
Rb1 0.00021 -0.00022 0.00023
Rb2 -0.00021 -0.00022 -0.00023
Xe1 -0.00043 -0.00059 -0.00034
Xe2 0.00043 -0.00059 0.00034

F1 moved by 0.01500 0.00000 -0.00011; energy -22229.914083
F1 -0.07630 0.08531 0.02379
F2 0.00086 0.00010 -0.00092
F3 -0.00107 -0.00120 -0.00041
F4 0.00179 0.00255 0.00110
F5 -0.00310 -0.01781 -0.00298
F6 0.00057 0.00088 0.00163
Rb1 0.00311 -0.00174 -0.00655
Rb2 -0.00017 -0.00034 0.00006
Xe1 0.00073 0.00210 -0.00187
Xe2 0.07358 -0.06987 -0.01386

F1 moved by -0.01500 0.00000 0.00011; energy -22229.914066
F1 0.07794 -0.08919 -0.02385
F2 -0.00002 0.00008 0.00116
F3 0.00020 0.00060 0.00020
F4 -0.00263 -0.00238 -0.00138
F5 0.00208 0.02017 0.00292
F6 0.00049 0.00115 -0.00146
Rb1 -0.00262 0.00118 0.00676
Rb2 -0.00027 -0.00009 -0.00053
Xe1 -0.00156 -0.00326 0.00116
Xe2 -0.07362 0.07175 0.01500

F1 moved by 0.00000 0.01500 0.00000; energy -22229.913411
F1 0.09090 -0.16707 -0.02354
F2 -0.00012 0.00019 0.00244
F3 0.00047 0.00166 0.00083
F4 -0.00187 -0.00061 -0.00413
F5 -0.01817 0.02440 0.00293
F6 0.00049 0.00112 0.00040
Rb1 -0.00224 -0.00133 0.00265
Rb2 -0.00021 0.00010 -0.00058
Xe1 -0.00141 -0.00301 -0.00173
Xe2 -0.06785 0.14456 0.02074

F1 moved by 0.00000 -0.01500 0.00000; energy -22229.913465
F1 -0.08338 0.15736 0.02212
F2 0.00097 0.00000 -0.00217
F3 -0.00134 -0.00224 -0.00101
F4 0.00098 0.00075 0.00391
F5 0.01641 -0.02196 -0.00291
F6 0.00058 0.00096 -0.00030
Rb1 0.00271 0.00082 -0.00223
Rb2 -0.00022 -0.00052 0.00009
Xe1 0.00052 0.00173 0.00107
Xe2 0.06277 -0.13690 -0.01857

F1 moved by -0.00257 0.00000 0.01478; energy -22229.914309
F1 0.03645 -0.03743 -0.04023
F2 0.00049 0.00018 0.00554
F3 -0.00061 -0.00107 0.00286
F4 -0.00144 -0.00194 0.00245
F5 -0.00392 0.00964 -0.01666
F6 0.00018 0.00047 0.00229
Rb1 -0.00717 0.00321 0.00859
Rb2 -0.00028 0.00010 -0.00401
Xe1 -0.00014 -0.00120 0.00080
Xe2 -0.02356 0.02803 0.03839

F1 moved by 0.00257 0.00000 -0.01478; energy -22229.914304
F1 -0.03633 0.03739 0.04124
F2 0.00037 0.00000 -0.00531
F3 -0.00027 0.00043 -0.00306
F4 0.00069 0.00221 -0.00270
F5 0.00281 -0.00749 0.01639
F6 0.00091 0.00158 -0.00211
Rb1 0.00803 -0.00393 -0.00868
Rb2 -0.00015 -0.00056 0.00357
Xe1 -0.00069 -0.00006 -0.00118
Xe2 0.02462 -0.02957 -0.03817

F2 moved by 0.01500 0.00000 -0.00011; energy -22229.914447
F1 0.00088 -0.00085 0.00021
F2 -0.02812 -0.00011 -0.00542
F3 0.00175 0.00108 -0.00082
F4 0.00045 0.00011 0.00045
F5 -0.00032 0.00070 0.00035
F6 0.00189 0.00184 -0.00100
Rb1 0.02338 0.00029 0.00157
Rb2 0.00085 -0.00045 0.00011
Xe1 -0.00085 -0.00245 0.00459
Xe2 0.00010 -0.00015 -0.00003

F2 moved by -0.01500 0.00000 0.00011; energy -22229.914435
F1 -0.00002 0.00027 0.00001
F2 0.02889 0.00034 0.00457
F3 -0.00264 -0.00171 0.00062
F4 -0.00131 0.00007 -0.00075
F5 -0.00074 0.00133 -0.00046
F6 -0.00079 0.00024 0.00114
Rb1 -0.02287 -0.00074 0.00020
Rb2 -0.00120 -0.00001 -0.00054
Xe1 -0.00009 0.00125 -0.00551
Xe2 0.00075 -0.00104 0.00072

F2 moved by 0.00000 0.01500 0.00000; energy -22229.914400
F1 0.00045 -0.00022 0.00019
F2 0.00029 -0.03411 -0.00103
F3 -0.00285 -0.00095 0.00153
F4 -0.00043 0.00319 0.00024
F5 -0.00053 0.00113 0.00011
F6 -0.00112 -0.00044 -0.00031
Rb1 0.00010 0.00248 -0.00014
Rb2 -0.00128 0.02564 -0.00040
Xe1 0.00476 0.00451 -0.00021
Xe2 0.00061 -0.00124 0.00002

F2 moved by 0.00000 -0.01500 0.00000; energy -22229.914398
F1 0.00043 -0.00041 0.00001
F2 0.00076 0.03405 0.00153
F3 0.00206 0.00041 -0.00182
F4 -0.00040 -0.00301 -0.00034
F5 -0.00053 0.00092 -0.00024
F6 0.00215 0.00247 0.00040
Rb1 0.00030 -0.00292 0.00044
Rb2 0.00059 -0.02586 -0.00015
Xe1 -0.00560 -0.00573 -0.00045
Xe2 0.00025 0.00007 0.00062

F2 moved by -0.00257 0.00000 0.01478; energy -22229.914419
F1 -0.00062 0.00207 0.00533
F2 0.00036 -0.00109 -0.03196
F3 0.00043 0.00337 0.00279
F4 0.00000 -0.00020 -0.00200
F5 -0.00115 0.00224 0.00407
F6 -0.00061 -0.00128 0.00301
Rb1 -0.00240 -0.00067 0.01903
Rb2 -0.00038 -0.00038 0.00933
Xe1 0.00265 -0.00049 -0.00202
Xe2 0.00173 -0.00357 -0.00759

F2 moved by 0.00257 0.00000 -0.01478; energy -22229.914419
F1 0.00150 -0.00266 -0.00512
F2 0.00089 0.00135 0.03187
F3 -0.00130 -0.00406 -0.00303
F4 -0.00085 0.00038 0.00165
F5 0.00009 -0.00019 -0.00421
F6 0.00168 0.00335 -0.00292
Rb1 0.00246 0.00022 -0.01786
Rb2 -0.00002 -0.00008 -0.00978
Xe1 -0.00358 -0.00067 0.00111
Xe2 -0.00086 0.00237 0.00829

F5 moved by 0.01500 0.00000 -0.00011; energy -22229.914055
F1 -0.00220 -0.01776 -0.00367
F2 0.00063 0.00009 -0.00050
F3 -0.00042 -0.00026 -0.00050
F4 0.00092 0.00173 -0.00109
F5 -0.07942 0.09014 0.01426
F6 0.00080 0.00028 0.00089
Rb1 -0.00042 0.00099 0.00114
Rb2 -0.00013 -0.00034 0.00071
Xe1 0.00069 0.00062 -0.00062
Xe2 0.07955 -0.07548 -0.01061

F5 moved by -0.01500 0.00000 0.00011; energy -22229.914077
F1 0.00299 0.01686 0.00381
F2 0.00022 0.00009 0.00076
F3 -0.00047 -0.00035 0.00027
F4 -0.00177 -0.00155 0.00081
F5 0.07722 -0.08443 -0.01380
F6 0.00026 0.00174 -0.00073
Rb1 0.00085 -0.00143 -0.00067
Rb2 -0.00030 -0.00010 -0.00117
Xe1 -0.00150 -0.00172 0.00001
Xe2 -0.07750 0.07088 0.01071

F5 moved by 0.00000 0.01500 0.00000; energy -22229.913495
F1 -0.01817 0.02267 0.00542
F2 0.00012 0.00020 0.00130
F3 -0.00033 -0.00024 0.00047
F4 -0.00120 -0.00135 0.00212
F5 0.08325 -0.15419 -0.02225
F6 0.00126 0.00255 -0.00047
Rb1 0.00086 -0.00179 -0.00245
Rb2 -0.00029 0.00006 -0.00202
Xe1 -0.00135 -0.00307 -0.00101
Xe2 -0.06417 0.13517 0.01890

F5 moved by 0.00000 -0.01500 0.00000; energy -22229.913422
F1 0.01972 -0.02369 -0.00537
F2 0.00073 -0.00002 -0.00107
F3 -0.00060 -0.00039 -0.00071
F4 0.00036 0.00157 -0.00231
F5 -0.09109 0.16481 0.02408
F6 -0.00020 -0.00052 0.00062
Rb1 -0.00045 0.00142 0.00288
Rb2 -0.00014 -0.00050 0.00157
Xe1 0.00055 0.00200 0.00029
Xe2 0.07112 -0.14467 -0.02001

F5 moved by -0.00257 0.00000 0.01478; energy -22229.914353
F1 -0.00213 0.00549 -0.01620
F2 0.00081 0.00027 0.00445
F3 0.00114 -0.00065 0.00248
F4 -0.00169 0.00014 0.00283
F5 0.02659 -0.03685 -0.03626
F6 0.00130 0.00170 0.00063
Rb1 0.00137 -0.00302 0.00436
Rb2 -0.00023 0.00002 -0.00418
Xe1 -0.00270 -0.00177 -0.00091
Xe2 -0.02446 0.03467 0.04280

F5 moved by 0.00257 0.00000 -0.01478; energy -22229.914354
F1 0.00304 -0.00620 0.01658
F2 0.00002 -0.00009 -0.00418
F3 -0.00192 0.00005 -0.00258
F4 0.00083 0.00000 -0.00306
F5 -0.02737 0.03863 0.03578
F6 -0.00022 0.00037 -0.00052
Rb1 -0.00105 0.00277 -0.00433
Rb2 -0.00020 -0.00046 0.00369
Xe1 0.00175 0.00055 0.00034
Xe2 0.02513 -0.03563 -0.04173

Rb1 moved by 0.01500 0.00000 -0.00011; energy -22229.914401
F1 0.00325 -0.00274 -0.00703
F2 0.02349 0.00000 0.00089
F3 -0.00039 -0.00030 -0.00013
F4 0.00063 0.00103 -0.00022
F5 -0.00115 0.00169 0.00103
F6 0.00061 0.00108 0.00011
Rb1 -0.03393 0.00301 0.00568
Rb2 0.00422 -0.00030 -0.00093
Xe1 -0.00099 -0.00064 -0.00062
Xe2 0.00427 -0.00283 0.00123

Rb1 moved by -0.01500 0.00000 0.00011; energy -22229.914394
F1 -0.00247 0.00225 0.00753
F2 -0.02277 0.00019 -0.00196
F3 -0.00048 -0.00029 -0.00007
F4 -0.00141 -0.00084 -0.00006
F5 0.00011 0.00033 -0.00115
F6 0.00045 0.00096 0.00004
Rb1 0.03459 -0.00361 -0.00416
Rb2 -0.00466 -0.00014 0.00043
Xe1 0.00013 -0.00055 -0.00008
Xe2 -0.00348 0.00170 -0.00051

Rb1 moved by 0.00000 0.01500 0.00000; energy -22229.914294
F1 -0.00103 -0.00135 0.00352
F2 0.00095 0.00279 -0.00022
F3 -0.00032 0.00000 -0.00042
F4 -0.00035 0.02573 0.00002
F5 0.00067 -0.00061 -0.00276
F6 0.00066 0.00131 -0.00016
Rb1 0.00362 -0.04778 -0.00205
Rb2 -0.00011 0.01114 -0.00027
Xe1 -0.00080 -0.00181 0.00018
Xe2 -0.00327 0.01057 0.00216

Rb1 moved by 0.00000 -0.01500 0.00000; energy -22229.914300
F1 0.00184 0.00080 -0.00323
F2 -0.00008 -0.00262 0.00051
F3 -0.00056 -0.00062 0.00021
F4 -0.00081 -0.02578 -0.00036
F5 -0.00170 0.00261 0.00270
F6 0.00041 0.00075 0.00028
Rb1 -0.00296 0.04760 0.00237
Rb2 -0.00028 -0.01159 -0.00036
Xe1 -0.00005 0.00063 -0.00081
Xe2 0.00419 -0.01179 -0.00131

Rb1 moved by -0.00257 0.00000 0.01478; energy -22229.914281
F1 -0.00679 0.00269 0.00915
F2 -0.00255 -0.00017 0.01810
F3 -0.00018 0.00004 -0.00384
F4 -0.00019 0.00006 0.00954
F5 0.00055 -0.00181 0.00446
F6 0.00142 0.00278 -0.00372
Rb1 0.01055 -0.00306 -0.04895
Rb2 -0.00163 -0.00025 -0.00015
Xe1 -0.00134 -0.00261 0.01085
Xe2 0.00016 0.00233 0.00455

Rb1 moved by 0.00257 0.00000 -0.01478; energy -22229.914278
F1 0.00718 -0.00297 -0.00833
F2 0.00377 0.00037 -0.01855
F3 -0.00069 -0.00063 0.00362
F4 -0.00063 0.00013 -0.00971
F5 -0.00151 0.00367 -0.00416
F6 -0.00035 -0.00074 0.00384
Rb1 -0.01018 0.00243 0.04895
Rb2 0.00124 -0.00019 -0.00021
Xe1 0.00048 0.00141 -0.01156
Xe2 0.00069 -0.00350 -0.00388

Xe1 moved by 0.01500 0.00000 -0.00011; energy -22229.913475
F1 0.00159 -0.00126 0.00057
F2 0.00006 0.00527 0.00327
F3 0.07273 0.06332 -0.01174
F4 -0.00074 -0.00009 0.00119
F5 0.00054 0.00006 -0.00216
F6 0.07968 0.07075 -0.01205
Rb1 -0.00035 -0.00060 -0.00087
Rb2 0.00364 0.00351 0.00016
Xe1 -0.15674 -0.14444 0.01950
Xe2 -0.00041 0.00349 0.00213

Xe1 moved by -0.01500 0.00000 0.00011; energy -22229.913490
F1 -0.00073 0.00065 -0.00037
F2 0.00085 -0.00509 -0.00294
F3 -0.07450 -0.06748 0.01211
F4 -0.00011 0.00027 -0.00146
F5 -0.00162 0.00195 0.00197
F6 -0.07734 -0.06472 0.01159
Rb1 0.00078 0.00016 0.00135
Rb2 -0.00410 -0.00398 -0.00059
Xe1 0.15543 0.14291 -0.02024
Xe2 0.00133 -0.00469 -0.00143

Xe1 moved by 0.00000 0.01500 0.00000; energy -22229.912373
F1 0.00312 -0.00267 -0.00001
F2 -0.00142 0.00520 -0.00015
F3 0.06713 0.13591 -0.01631
F4 -0.00085 -0.00056 0.00282
F5 0.00064 -0.00151 -0.00104
F6 0.07682 0.14512 -0.02384
Rb1 0.00016 -0.00144 -0.00184
Rb2 0.00205 0.01095 -0.00276
Xe1 -0.14399 -0.30348 0.04234
Xe2 -0.00367 0.01248 0.00080

Xe1 moved by 0.00000 -0.01500 0.00000; energy -22229.912388
F1 -0.00224 0.00207 0.00022
F2 0.00228 -0.00504 0.00030
F3 -0.07436 -0.14553 0.01759
F4 0.00000 0.00075 -0.00306
F5 -0.00168 0.00356 0.00091
F6 -0.06930 -0.13470 0.02214
Rb1 0.00027 0.00100 0.00226
Rb2 -0.00243 -0.01141 0.00238
Xe1 0.14296 0.30296 -0.04258
Xe2 0.00450 -0.01366 -0.00016

Xe1 moved by -0.00257 0.00000 0.01478; energy -22229.913892
F1 -0.00122 -0.00148 0.00060
F2 0.00551 -0.00067 -0.00098
F3 -0.02708 -0.03098 0.03744
F4 -0.00080 0.00042 -0.00835
F5 -0.00100 0.00052 -0.00047
F6 -0.02299 -0.02949 0.04272
Rb1 0.00013 0.00033 0.01161
Rb2 0.00002 -0.00257 0.00401
Xe1 0.04508 0.06564 -0.09496
Xe2 0.00235 -0.00174 0.00837

Xe1 moved by 0.00257 0.00000 -0.01478; energy -22229.913898
F1 0.00215 0.00095 -0.00069
F2 -0.00454 0.00087 0.00149
F3 0.02603 0.03010 -0.03824
F4 -0.00005 -0.00024 0.00812
F5 0.00001 0.00147 0.00018
F6 0.02431 0.03197 -0.04220
Rb1 0.00030 -0.00077 -0.01109
Rb2 -0.00043 0.00213 -0.00459
Xe1 -0.04620 -0.06710 0.09470
Xe2 -0.00158 0.00061 -0.00768
```

The force constants are Φ(iα, jβ) = −ΔF(jβ)/Δu(iα), with the forces at rest taken off. In the first cell the force on F1 changes by -0.07691 eV/Å along its shift, so its spring that way is 0.07691/0.015 = 5.128 eV/Å² from this one sense. The two senses are averaged, and symmetry supplies the other atoms.

An exact Φ is symmetric, and each row sums to zero over the atoms, since moving the whole crystal costs nothing. The raw one is asymmetric by 0.0009 eV/Å² in root mean square and 0.0076 at most, and its sums miss zero by up to 0.00031. Both faults were taken out. That repair, weighted by the masses and applied to a mode's eigenvector, measures the mode's noise, which is taken as no less than the root-mean-square asymmetry divided by the mode's mean mass, weighted by the squared displacements. For the lowest mode its size is 1.77e-05 eV/Å²/amu, which is worth 521.47 × √1.77e-05 = 2.2 cm⁻¹. A mode whose frequency is under its own noise can't be told from zero.

Each site's own block of Φ gives the springs that hold it when all other atoms stand still, and the frequencies at which it would rattle alone:

| Site | Atoms | Principal springs (eV/Å²) | Lone frequencies (cm⁻¹) |
| --- | --- | --- | --- |
| F1 | 2 | 1.21 2.41 14.80 | 132 186 460 |
| F2 | 2 | 1.68 2.24 2.48 | 155 179 188 |
| F5 | 2 | 1.51 2.02 14.60 | 147 170 457 |
| Rb1 | 2 | 2.17 3.07 3.49 | 83 99 105 |
| Xe1 | 2 | 4.45 5.84 26.52 | 96 110 234 |

### The modes

Dividing Φ by the square roots of the two masses gives the dynamical matrix, whose eigenvalues are the squared frequencies. Three are the crystal's rigid translations, which leaves 27 optical modes. The matrix was first split by the point group's representations, so that each mode has a label however close two frequencies lie. By symmetry the optical modes are 14A + 13B, allowed in both Raman and infrared spectra.

For the highest mode the eigenvalue is 0.8963 eV/Å²/amu, and 521.47 × √0.8963 = 493.7 cm⁻¹. These are transverse frequencies, without the field of a long polar wave. The number of atoms that take part is the inverse of the sum of the squares of their shares of the kinetic energy.

| Mode | cm⁻¹ | THz | Symmetry | Allowed in | Atoms taking part | Kinetic energy and motion |
| --- | --- | --- | --- | --- | --- | --- |
| 1 | 30.3 | 0.91 | A | Raman and infrared | 3.8 | Xe 69%, F 26%; shifts XeF₂ groups |
| 2 | 32.9 | 0.99 | B | Raman and infrared | 6.3 | Rb 39%, Xe 38%, F 23% |
| 3 | 47.4 | 1.42 | B | Raman and infrared | 4.9 | Xe 60%, F 25%, Rb 15%; shifts XeF₂ groups |
| 4 | 47.8 | 1.43 | A | Raman and infrared | 5.3 | Rb 55%, Xe 25%, F 20% |
| 5 | 54.2 | 1.63 | A | Raman and infrared | 5.1 | Rb 58%, F 36% |
| 6 | 70.3 | 2.11 | A | Raman and infrared | 3.5 | Xe 73%, F 21%; shifts XeF₂ groups |
| 7 | 78.1 | 2.34 | B | Raman and infrared | 6.9 | Rb 43%, F 30%, Xe 27% |
| 8 | 84.2 | 2.52 | B | Raman and infrared | 7.2 | F 72%, Rb 19%; turns XeF₂ groups |
| 9 | 85.0 | 2.55 | A | Raman and infrared | 6.7 | F 70%, Rb 21%; turns XeF₂ groups |
| 10 | 94.0 | 2.82 | A | Raman and infrared | 3.0 | Rb 81% |
| 11 | 95.3 | 2.86 | B | Raman and infrared | 4.2 | Rb 67%, F 27% |
| 12 | 127.8 | 3.83 | A | Raman and infrared | 5.1 | F 91%; turns XeF₂ groups |
| 13 | 128.3 | 3.85 | B | Raman and infrared | 4.8 | F 94%; turns XeF₂ groups |
| 14 | 161.9 | 4.85 | A | Raman and infrared | 2.7 | F 86% |
| 15 | 170.2 | 5.10 | B | Raman and infrared | 3.5 | F 77%, Rb 23% |
| 16 | 185.8 | 5.57 | A | Raman and infrared | 3.2 | F 83%, Rb 16% |
| 17 | 189.7 | 5.69 | B | Raman and infrared | 5.1 | F 81% |
| 18 | 192.3 | 5.76 | A | Raman and infrared | 2.8 | F 91% |
| 19 | 197.3 | 5.92 | B | Raman and infrared | 3.6 | F 86% |
| 20 | 206.6 | 6.19 | B | Raman and infrared | 8.3 | F 80%; bends XeF₂ groups |
| 21 | 207.7 | 6.23 | A | Raman and infrared | 6.9 | F 80%, Xe 18%; bends XeF₂ groups |
| 22 | 239.1 | 7.17 | B | Raman and infrared | 7.3 | F 86%; bends XeF₂ groups |
| 23 | 243.5 | 7.30 | A | Raman and infrared | 5.5 | F 85%; bends XeF₂ groups |
| 24 | 478.4 | 14.34 | A | Raman and infrared | 5.5 | F 78%, Xe 22%; stretches Xe–F out of phase |
| 25 | 485.2 | 14.54 | B | Raman and infrared | 5.4 | F 77%, Xe 23%; stretches Xe–F out of phase |
| 26 | 490.0 | 14.69 | A | Raman and infrared | 3.9 | F 100%; stretches Xe–F symmetrically |
| 27 | 493.7 | 14.80 | B | Raman and infrared | 3.9 | F 100%; stretches Xe–F symmetrically |

The eigenvectors of the lowest and highest modes follow, weighted by mass and of unit length, with one partner of any degenerate set:

| Atom | 30 cm⁻¹ (A) | 33 cm⁻¹ (B) | 47 cm⁻¹ (B) | 490 cm⁻¹ (A) | 494 cm⁻¹ (B) |
| --- | --- | --- | --- | --- | --- |
| F1 | -0.273 -0.058 -0.091 | 0.146 0.112 0.127 | -0.127 0.175 -0.099 | 0.281 -0.452 -0.092 | 0.284 -0.460 -0.088 |
| F2 | 0.030 0.065 0.015 | -0.186 0.008 0.039 | 0.081 -0.081 -0.006 | 0.003 -0.001 0.019 | -0.004 0.002 -0.010 |
| F3 | 0.273 -0.058 0.091 | 0.146 -0.112 0.127 | -0.127 -0.175 -0.099 | -0.281 -0.452 0.092 | 0.284 0.460 -0.088 |
| F4 | -0.030 0.065 -0.015 | -0.186 -0.008 0.039 | 0.081 0.081 -0.006 | -0.003 -0.001 -0.019 | -0.004 -0.002 -0.010 |
| F5 | -0.168 -0.024 0.106 | 0.104 0.113 -0.072 | -0.009 0.224 0.060 | -0.234 0.387 0.055 | -0.227 0.378 0.056 |
| F6 | 0.168 -0.024 -0.106 | 0.104 -0.113 -0.072 | -0.009 -0.224 0.060 | 0.234 0.387 -0.055 | -0.227 -0.378 0.056 |
| Rb1 | 0.029 0.129 0.056 | -0.441 -0.002 -0.011 | 0.209 0.172 0.046 | -0.006 0.002 0.008 | -0.005 0.002 0.010 |
| Rb2 | -0.029 0.129 -0.056 | -0.441 0.002 -0.011 | 0.209 -0.172 0.046 | 0.006 0.002 -0.008 | -0.005 -0.002 0.010 |
| Xe1 | 0.579 -0.098 -0.055 | 0.331 -0.282 -0.027 | -0.148 -0.528 -0.020 | 0.012 0.023 -0.007 | -0.016 -0.031 0.007 |
| Xe2 | -0.579 -0.098 0.055 | 0.331 0.282 -0.027 | -0.148 0.528 -0.020 | -0.012 0.023 0.007 | -0.016 0.031 0.007 |

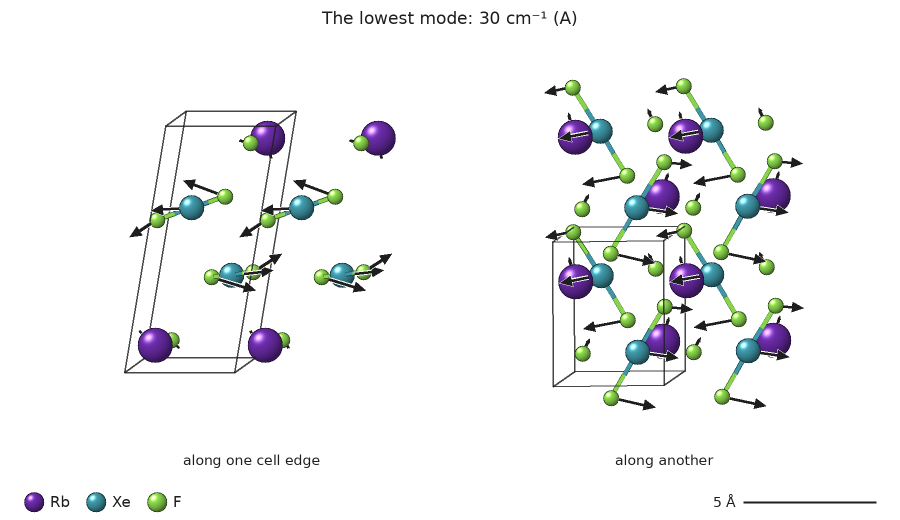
The lowest mode of polymorph S37 of RbXeF3, at 30 cm⁻¹ (A). Its kinetic energy and motion: Xe 69%, F 26%; shifts XeF₂ groups. The arrows give the atoms' displacements, much enlarged and seen along two edges of the cell. Those under 15% of the largest are left out.

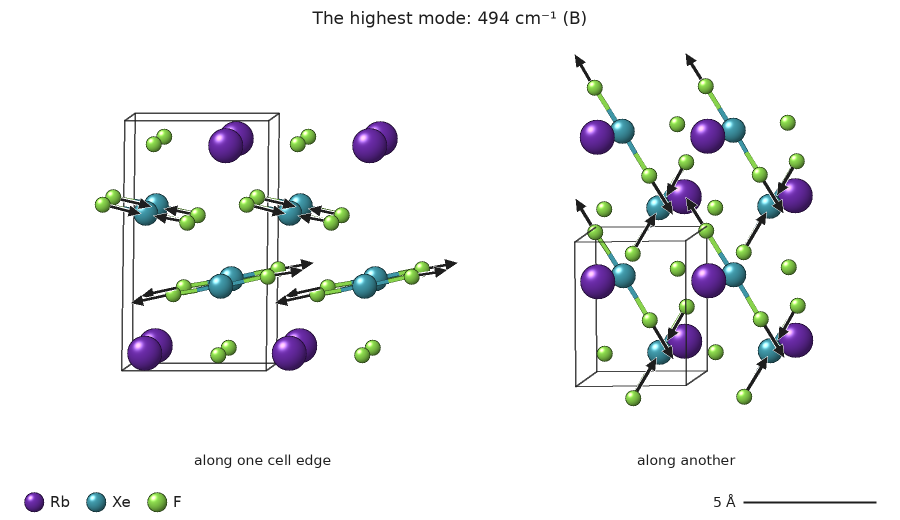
The highest mode of polymorph S37 of RbXeF3, at 494 cm⁻¹ (B). Its kinetic energy and motion: F 100%; stretches Xe–F symmetrically. The arrows give the atoms' displacements, much enlarged and seen along two edges of the cell. Those under 15% of the largest are left out.

### Convergence and error bars

To test the settings, a mode was frozen in, by 0.03 Å for the atom that moves most, in both senses. The table has its normal coordinate Q in Å √amu, and the returned forces projected on it, in eV/(Å √amu). The frequency is 521.47 times the root of (F₋ − F₊)/2Q.

| Mode | k-mesh | Cutoff (eV) | Q | F₊ | F₋ | cm⁻¹ |
| --- | --- | --- | --- | --- | --- | --- |
| 190 cm⁻¹ (B) | 6×4×3 | 500 | 0.24180 | -0.032044 | 0.032043 | 189.83 |
| 190 cm⁻¹ (B) | 8×6×4 | 500 | 0.24180 | -0.032044 | 0.032044 | 189.84 |
| 190 cm⁻¹ (B) | 6×4×3 | 650 | 0.24180 | -0.032005 | 0.032005 | 189.72 |
| 494 cm⁻¹ (B) | 6×4×3 | 500 | 0.23855 | -0.214287 | 0.214287 | 494.24 |
| 494 cm⁻¹ (B) | 8×6×4 | 500 | 0.23855 | -0.214285 | 0.214285 | 494.24 |
| 494 cm⁻¹ (B) | 6×4×3 | 650 | 0.23855 | -0.213945 | 0.213945 | 493.85 |

So the mode at 190 cm⁻¹ (B) moves by 0.00 for the finer mesh, 0.12 for the higher cutoff, 0.14 for freezing the mode in place of single atoms and 0.03 for the noise in the force constants, which add in quadrature to ±0.2 cm⁻¹.

So the mode at 494 cm⁻¹ (B) moves by 0.00 for the finer mesh, 0.39 for the higher cutoff, 0.55 for freezing the mode in place of single atoms and 0.03 for the noise in the force constants, which add in quadrature to ±0.7 cm⁻¹.

The error bars are numerical, and rounded up. They leave out the functional's own error, which is usually the larger, and all effects of temperature.

### Against the learned potential

The search for structures calculated the same modes in its learned interatomic potential, which is neither PET-MAD nor PET-OMat, and returned the frequencies in the last column.

| Place | DFT (cm⁻¹) | Potential (cm⁻¹) |
| --- | --- | --- |
| 1 | 30 | 26 |
| 2 | 33 | 29 |
| 3 | 47 | 45 |
| 4 | 48 | 48 |
| 5 | 54 | 57 |
| 6 | 70 | 66 |
| 7 | 78 | 75 |
| 8 | 84 | 82 |
| 9 | 85 | 87 |
| 10 | 94 | 95 |
| 11 | 95 | 97 |
| 12 | 128 | 122 |
| 13 | 128 | 123 |
| 14 | 162 | 169 |
| 15 | 170 | 176 |
| 16 | 186 | 187 |
| 17 | 190 | 190 |
| 18 | 192 | 193 |
| 19 | 197 | 200 |
| 20 | 207 | 210 |
| 21 | 208 | 212 |
| 22 | 239 | 248 |
| 23 | 243 | 253 |
| 24 | 478 | 488 |
| 25 | 485 | 495 |
| 26 | 490 | 511 |
| 27 | 494 | 514 |

Paired in order of frequency, the learned potential's 27 optical modes differ from DFT's by 7 cm⁻¹ in root mean square, and by 21 at most. Above 100 cm⁻¹ the potential is 2.0% higher at the median. Its lowest is 26 cm⁻¹ and its highest 514. Each method is on its own relaxed cell.

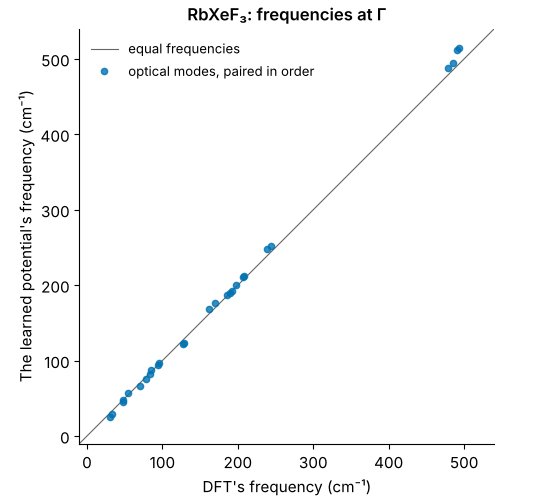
The optical frequencies at Γ of polymorph S37 of RbXeF3, in the learned potential against DFT, paired in order of frequency and not by symmetry. An imaginary frequency is drawn as negative.

```
Our DFT code, r²SCAN+rVV10, a relaxation of the cell and the atoms: 10 atoms (P2_1 at rest), 6×4×3 k-points, 500 eV, 141 s on 16 CPU threads (Intel(R) Xeon(R) Processor @ 2.50GHz)
Our DFT code, r²SCAN+rVV10, the forces and stress at rest: 10 atoms (P2_1 at rest), 6×4×3 k-points, 500 eV, 19 s on 16 CPU threads (Intel(R) Xeon(R) Processor @ 2.50GHz)
Our DFT code, r²SCAN+rVV10, the forces of a displaced cell: 10 atoms (P2_1 at rest), 6×4×3 k-points, 500 eV, 18 s (median of 22 runs) on 16 CPU threads (Intel(R) Xeon(R) Processor @ 2.50GHz)
Our DFT code, r²SCAN+rVV10, the forces of a displaced cell: 10 atoms (P2_1 at rest), 6×4×3 k-points, 500 eV, 9 s (median of 8 runs) on 16 CPU threads (Intel(R) Xeon(R) Processor @ 2.30GHz)
Our DFT code, r²SCAN+rVV10, the forces of a frozen mode: 10 atoms (P2_1 at rest), 6×4×3 k-points, 500 eV, 9 s (median of 4 runs) on 16 CPU threads (Intel(R) Xeon(R) Processor @ 2.30GHz)
Our DFT code, r²SCAN+rVV10, the forces of a frozen mode: 10 atoms (P2_1 at rest), 8×6×4 k-points, 500 eV, 33 s (median of 4 runs) on 16 CPU threads (Intel(R) Xeon(R) Processor @ 2.70GHz)
Our DFT code, r²SCAN+rVV10, the forces of a frozen mode: 10 atoms (P2_1 at rest), 6×4×3 k-points, 650 eV, 13 s (median of 4 runs) on 16 CPU threads (Intel(R) Xeon(R) Processor @ 2.30GHz)
```

### Limits

Only Γ was calculated, so these modes say nothing of distortions that enlarge the cell. They are harmonic, at 0 K.

## Permittivity and Born charges: polymorph S37 of RbXeF3

### The electrons' response

A steady field polarises the electrons while the nuclei stay where they are. Density-functional perturbation theory gives that response, local fields included, here in r²SCAN in our DFT code, starting from a mesh of 5×4×2 k-points. The cell is the one that was relaxed for the vibrations, in r²SCAN+rVV10, and the axes are its Cartesian ones. The gap in this run is 2.41 eV.

It returned the following, as our script lays it out, with the sites numbered from 0 in the order F1, F2, F3, F4, F5, F6, Rb1, Rb2, Xe1, Xe2.

```
  ε∞ (high-frequency dielectric tensor):
        2.379182    -0.000000    -0.042640
       -0.000000     2.589378    -0.000000
       -0.042640    -0.000000     2.215176
  Born effective charges Z* (e; rows j = field, columns β = displacement):
    site 0:
         -0.923052     0.708322     0.124587
          0.626625    -1.567678    -0.166271
          0.081282    -0.132898    -0.633250
    site 1:
         -1.278035     0.023050    -0.044170
          0.006303    -1.184874    -0.043314
         -0.053878    -0.005891    -1.264738
    site 2:
         -0.923052    -0.708322     0.124587
         -0.626625    -1.567678     0.166271
          0.081282     0.132898    -0.633250
    site 3:
         -1.278035    -0.023050    -0.044170
         -0.006303    -1.184874     0.043314
         -0.053878     0.005891    -1.264738
    site 4:
         -0.935034     0.668542     0.075093
          0.625614    -1.519246    -0.148963
          0.109823    -0.214578    -0.586952
    site 5:
         -0.935034    -0.668542     0.075093
         -0.625614    -1.519246     0.148963
          0.109823     0.214578    -0.586952
    site 6:
          1.174712    -0.051201    -0.024473
         -0.052437     1.348272     0.009981
         -0.011007     0.016385     1.198893
    site 7:
          1.174712     0.051201    -0.024473
          0.052437     1.348272    -0.009981
         -0.011007    -0.016385     1.198893
    site 8:
          1.961409     1.273183    -0.131038
          1.196357     2.923527    -0.284598
         -0.126220    -0.313549     1.286047
    site 9:
          1.961409    -1.273183    -0.131038
         -1.196357     2.923527     0.284598
         -0.126220     0.313549     1.286047
  Z* charge neutrality: 0.00622242 e pre-enforcement
  ε∞ is read to err by 0.000243, Z* by 0.001799 e
```

This build chooses its own k-points for the field. Its relative estimates, times the values, put the error of ε∞ at 0.000243 and that of the charges at 0.0018 e.

The principal values of the electronic permittivity ε∞ are 2.205, 2.390 and 2.589, with a mean of 2.395. Their square roots, 1.485, 1.546 and 1.609, are the refractive indices well below the gap and above the vibrations.

### Born charges

A Born charge Z*(αβ) is the dipole along α that appears for each Å that the atom moves along β, which is also the force along β in a field along α. The charges have to sum to zero over the cell. Our DFT code's raw ones missed that by 0.0062 e, which it took off itself. The printed tensors come to the following in e, for one atom of each site:

| Site | Atoms | Mean | Principal values of the symmetric part |
| --- | --- | --- | --- |
| F1 | 2 | -1.041 | -2.01 -0.61 -0.50 |
| F2 | 2 | -1.243 | -1.32 -1.24 -1.17 |
| F5 | 2 | -1.014 | -1.97 -0.57 -0.51 |
| Rb1 | 2 | 1.241 | 1.16 1.20 1.36 |
| Xe1 | 2 | 2.057 | 1.09 1.27 3.81 |

The mean Born charges are -1.10 on F (nominally -1), +1.24 on Rb (nominally +1) and +2.06 on Xe (nominally +2). A Born charge differs from the ion's own charge because electrons shift along the bonds as their lengths change. The nominal charges are only those assumed for the formula, and needn't be the ions' own.

### The lattice's part

In a slow field the ions move too, along the modes that were calculated for the vibrations at Γ. A mode with the mass-weighted eigenvector e has the dipole p(α) = Σ Z*(αβ) e(β)/√m, summed over the atoms, and adds 4π(e²/4πε₀) p(α) p(β)/(V ω²) to the permittivity, where e²/4πε₀ = 14.400 eV Å.

For the mode that adds most, at 190 cm⁻¹ (B), |p|² is 0.27447 e²/amu, ω² is 0.13232 eV/Å²/amu and V is 216.09 Å³. So it adds 4π × 14.400 × 0.27447/(216.09 × 0.13232) = 1.737 to the trace, or 0.579 to the mean. All the real modes that carry a dipole follow.

| cm⁻¹ | Symmetry | Dipole p (e/√amu) | Δε xx | yy | zz | yz | xz | xy | Mean |
| --- | --- | --- | --- | --- | --- | --- | --- | --- | --- |
| 30.3 | A | 0.0000 0.0066 0.0000 | 0.000 | 0.011 | 0.000 | 0.000 | 0.000 | 0.000 | 0.004 |
| 32.9 | B | 0.0173 0.0000 -0.0430 | 0.063 | 0.000 | 0.390 | 0.000 | -0.157 | 0.000 | 0.151 |
| 47.4 | B | 0.0145 0.0000 0.0160 | 0.021 | 0.000 | 0.026 | 0.000 | 0.024 | 0.000 | 0.016 |
| 47.8 | A | 0.0000 0.0375 0.0000 | 0.000 | 0.140 | 0.000 | 0.000 | 0.000 | 0.000 | 0.047 |
| 54.2 | A | 0.0000 -0.0201 0.0000 | 0.000 | 0.031 | 0.000 | 0.000 | 0.000 | 0.000 | 0.010 |
| 70.3 | A | 0.0000 -0.0075 0.0000 | 0.000 | 0.003 | 0.000 | 0.000 | 0.000 | 0.000 | 0.001 |
| 78.1 | B | -0.0423 0.0000 0.0351 | 0.067 | 0.000 | 0.046 | 0.000 | -0.055 | 0.000 | 0.038 |
| 84.2 | B | -0.0088 0.0000 -0.0600 | 0.003 | 0.000 | 0.116 | 0.000 | 0.017 | 0.000 | 0.039 |
| 85.0 | A | 0.0000 -0.0156 0.0000 | 0.000 | 0.008 | 0.000 | 0.000 | 0.000 | 0.000 | 0.003 |
| 94.0 | A | 0.0000 0.0154 0.0000 | 0.000 | 0.006 | 0.000 | 0.000 | 0.000 | 0.000 | 0.002 |
| 95.3 | B | -0.0169 0.0000 0.0123 | 0.007 | 0.000 | 0.004 | 0.000 | -0.005 | 0.000 | 0.004 |
| 127.8 | A | 0.0000 0.0092 0.0000 | 0.000 | 0.001 | 0.000 | 0.000 | 0.000 | 0.000 | 0.000 |
| 128.3 | B | 0.0466 0.0000 -0.0255 | 0.030 | 0.000 | 0.009 | 0.000 | -0.016 | 0.000 | 0.013 |
| 161.9 | A | 0.0000 -0.0066 0.0000 | 0.000 | 0.000 | 0.000 | 0.000 | 0.000 | 0.000 | 0.000 |
| 170.2 | B | -0.3671 0.0000 0.2731 | 1.059 | 0.000 | 0.586 | 0.000 | -0.788 | 0.000 | 0.548 |
| 185.8 | A | 0.0000 0.4022 0.0000 | 0.000 | 1.067 | 0.000 | 0.000 | 0.000 | 0.000 | 0.356 |
| 189.7 | B | 0.3255 0.0000 0.4105 | 0.670 | 0.000 | 1.066 | 0.000 | 0.846 | 0.000 | 0.579 |
| 192.3 | A | 0.0000 0.2139 0.0000 | 0.000 | 0.282 | 0.000 | 0.000 | 0.000 | 0.000 | 0.094 |
| 197.3 | B | -0.0159 0.0000 -0.1907 | 0.001 | 0.000 | 0.213 | 0.000 | 0.018 | 0.000 | 0.071 |
| 206.6 | B | 0.1236 0.0000 -0.0818 | 0.081 | 0.000 | 0.036 | 0.000 | -0.054 | 0.000 | 0.039 |
| 207.7 | A | 0.0000 -0.0185 0.0000 | 0.000 | 0.002 | 0.000 | 0.000 | 0.000 | 0.000 | 0.001 |
| 239.1 | B | -0.0278 0.0000 0.0485 | 0.003 | 0.000 | 0.009 | 0.000 | -0.005 | 0.000 | 0.004 |
| 243.5 | A | 0.0000 -0.0680 0.0000 | 0.000 | 0.018 | 0.000 | 0.000 | 0.000 | 0.000 | 0.006 |
| 478.4 | A | 0.0000 -0.8429 0.0000 | 0.000 | 0.707 | 0.000 | 0.000 | 0.000 | 0.000 | 0.236 |
| 485.2 | B | -0.5524 0.0000 0.1415 | 0.295 | 0.000 | 0.019 | 0.000 | -0.076 | 0.000 | 0.105 |
| 490.0 | A | 0.0000 0.0880 0.0000 | 0.000 | 0.007 | 0.000 | 0.000 | 0.000 | 0.000 | 0.002 |
| 493.7 | B | -0.0709 0.0000 0.0128 | 0.005 | 0.000 | 0.000 | 0.000 | -0.001 | 0.000 | 0.002 |

With ε∞, the static permittivity is:

```
 4.685   0.000  -0.296
 0.000   4.873   0.000
-0.296   0.000   4.736
```

Its principal values are 4.41, 4.87 and 5.01, with a mean of 4.76, of which the lattice gives 50%. It is the value at fixed cell shape, harmonic and at 0 K.

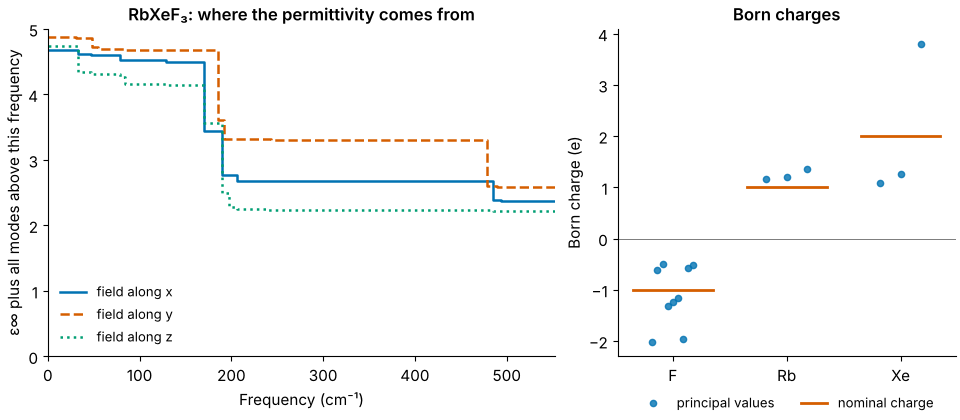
Left: the diagonal entries of the permittivity of polymorph S37 of RbXeF3, as ε∞ plus what each real polar mode adds, summed from the highest mode down, so that they reach the static values at zero frequency. Right: the three principal values of the Born charge of each site, by element.

### Longitudinal modes

A long longitudinal wave of polarisation carries its own field, which stiffens it. For a wave along the unit vector q, the dynamical matrix gains 4π(e²/4πε₀) (q·p)(q·p)′/(V q·ε∞·q) between any two polar modes. The table has the polar modes' frequencies in cm⁻¹, in order, without that field and for waves along each axis. A row needn't be one mode throughout, since the field mixes them.

| No field | q along x | q along y | q along z |
| --- | --- | --- | --- |
| 30.3 | 30.3 | 30.3 | 30.3 |
| 32.9 | 33.1 | 32.9 | 34.3 |
| 47.4 | 47.5 | 47.4 | 47.5 |
| 47.8 | 47.8 | 48.4 | 47.8 |
| 54.2 | 54.2 | 54.4 | 54.2 |
| 70.3 | 70.3 | 70.3 | 70.3 |
| 78.1 | 78.6 | 78.1 | 78.5 |
| 84.2 | 84.2 | 84.2 | 85.0 |
| 85.0 | 85.0 | 85.1 | 85.3 |
| 94.0 | 94.0 | 94.1 | 94.0 |
| 95.3 | 95.3 | 95.3 | 95.3 |
| 127.8 | 127.8 | 127.8 | 127.8 |
| 128.3 | 128.6 | 128.3 | 128.4 |
| 161.9 | 161.9 | 161.9 | 161.9 |
| 170.2 | 179.5 | 170.2 | 174.9 |
| 185.8 | 185.8 | 189.7 | 185.8 |
| 189.7 | 192.3 | 190.6 | 192.3 |
| 192.3 | 197.3 | 197.3 | 195.9 |
| 197.3 | 204.4 | 206.6 | 206.1 |
| 206.6 | 207.7 | 207.7 | 207.7 |
| 207.7 | 233.4 | 220.0 | 237.8 |
| 239.1 | 240.2 | 239.1 | 243.5 |
| 243.5 | 243.5 | 244.8 | 255.8 |
| 478.4 | 478.4 | 485.2 | 478.4 |
| 485.2 | 490.0 | 489.8 | 487.6 |
| 490.0 | 493.5 | 493.7 | 490.0 |
| 493.7 | 518.4 | 545.1 | 493.7 |

The Lyddane–Sachs–Teller relation checks the bookkeeping: the product of the squared frequencies with the field, over that without it, has to equal ε(0)/ε∞ along q. Along x the product is 1.969, and 4.685/2.379 = 1.969. Along y the product is 1.882, and 4.873/2.589 = 1.882. Along z the product is 2.138, and 4.736/2.215 = 2.138.

Over all directions the highest polar vibration reaches 545 cm⁻¹, against 494 without the field.

### Error bars

The response was calculated again on the same structure in HSE06, from a mesh of 4×3×2, to see how much rests on the functional. That run printed:

```
  ε∞ (high-frequency dielectric tensor):
        2.276569    -0.000000    -0.039424
       -0.000000     2.533506    -0.000000
       -0.039425    -0.000000     2.101072
  Born effective charges Z* (e; rows j = field, columns β = displacement):
    site 0:
        -0.94772    0.72757    0.13532
         0.65178   -1.62468   -0.16788
         0.11129   -0.16883   -0.64913
    site 1:
        -1.26805    0.01826   -0.03841
         0.00154   -1.19257   -0.04262
        -0.05433   -0.00863   -1.24581
    site 2:
        -0.94772   -0.72757    0.13532
        -0.65178   -1.62468    0.16788
         0.11129    0.16883   -0.64913
    site 3:
        -1.26805   -0.01826   -0.03841
        -0.00154   -1.19257    0.04262
        -0.05433    0.00863   -1.24581
    site 4:
        -0.95901    0.68077    0.07372
         0.65110   -1.57653   -0.15647
         0.09518   -0.19658   -0.59965
    site 5:
        -0.95901   -0.68077    0.07372
        -0.65110   -1.57653    0.15647
         0.09518    0.19658   -0.59965
    site 6:
         1.17593   -0.05117   -0.02879
        -0.05281    1.35432    0.00922
        -0.01212    0.01716    1.20074
    site 7:
         1.17593    0.05117   -0.02879
         0.05281    1.35432   -0.00922
        -0.01212   -0.01716    1.20074
    site 8:
         1.99885    1.30850   -0.14184
         1.24801    3.03947   -0.29510
        -0.14002   -0.33041    1.29386
    site 9:
         1.99885   -1.30850   -0.14184
        -1.24801    3.03947    0.29510
        -0.14002    0.33041    1.29386
  Z* charge neutrality: 1.307e-5 e pre-enforcement
```

Its mean ε∞ is 2.3037, and its Born charges differ from the first run's by at most 0.116 e. Our DFT code warns that this run's mesh is coarse for a field.

The mean of ε∞ is 2.39 ± 0.01. None of the tests changes it in these digits. With the field's response in HSE06 instead it is 2.30, which the error bar leaves out.

The mean static permittivity is 4.76 ± 0.01. Worked out again, it changes by 0.006 with every frequency raised by 0.10%, as the tests moved the first frozen mode, with its noise added in quadrature; by 0.003 with the Born charges raised by the program's estimate of their error. In quadrature those give 0.007. With the field's response in HSE06 instead it is 4.69, which the error bar leaves out.

The error bars are numerical, and rounded up. They leave out the functional's own error, which is usually the larger, and all effects of temperature.

```
Our DFT code, r²SCAN, ε∞ and the Born charges: 10 atoms (P2_1 at rest), 5×4×2 k-points, 500 eV, 13 s on 16 CPU threads (Intel(R) Xeon(R) Processor @ 2.30GHz)
Our DFT code, HSE06, ε∞ and the Born charges: 10 atoms (P2_1 at rest), 4×3×2 k-points, 500 eV, 6.3 min on 16 CPU threads (Intel(R) Xeon(R) Processor @ 2.30GHz)
```

### Limits

The static value is harmonic, at 0 K and fixed cell shape, and leaves out any conduction by ions or electrons.

## Piezoelectricity, polarisation and second harmonics: polymorph S37 of RbXeF3

### Strained cells

The point group 2 has no inversion centre, so a strain can polarise the crystal. The relaxed cell was strained in each of the six ways, in both senses, with the atoms held at their fractional places. Each cell gave its polarisation as a Berry phase, its stress and its forces, in r²SCAN+rVV10 in our DFT code, on a mesh of 7×5×3 k-points. Shears are engineering strains, and a positive stress is a tension. The phases are along the cell's three vectors, in cycles, and only their changes mean anything. For each cell our DFT code printed the axis, the mesh, and the electronic, ionic and total phases, and returned the stress in GPa, as xx, yy, zz, yz, xz and xy, and the forces in eV/Å:

```
strain xx +1%
b1 7×5×3 -0.00000000 38.00000000 38.00000000
b2 7×5×3 -0.64155033 34.64860104 34.00705071
b3 7×5×3 -0.00000000 38.00000000 38.00000000
stress 0.4347 0.4941 0.1797 0.0000 -0.0440 0.0000
F1 -0.04050 0.07029 0.00876
F2 -0.00563 -0.00047 0.01990
F3 0.04050 0.07029 -0.00876
F4 0.00563 -0.00047 -0.01990
F5 0.04946 -0.07452 -0.01253
F6 -0.04946 -0.07452 0.01253
Rb1 -0.01373 0.00368 -0.02293
Rb2 0.01373 0.00368 0.02293
Xe1 0.00887 0.00100 0.00847
Xe2 -0.00887 0.00100 -0.00847

strain xx -1%
b1 7×5×3 0.00000000 38.00000000 38.00000000
b2 7×5×3 -0.64070666 34.64860104 34.00789438
b3 7×5×3 -0.00000000 38.00000000 38.00000000
stress -0.4535 -0.5071 -0.1981 0.0000 0.0456 0.0000
F1 0.04039 -0.07147 -0.00839
F2 0.00625 0.00067 -0.02159
F3 -0.04039 -0.07147 0.00839
F4 -0.00625 0.00067 0.02159
F5 -0.04959 0.07760 0.01234
F6 0.04959 0.07760 -0.01234
Rb1 0.01439 -0.00443 0.02594
Rb2 -0.01439 -0.00443 -0.02594
Xe1 -0.00968 -0.00237 -0.00979
Xe2 0.00968 -0.00237 0.00979

strain yy +1%
b1 7×5×3 0.00000000 38.00000000 38.00000000
b2 7×5×3 -0.64055313 34.64860104 34.00804791
b3 7×5×3 0.00000000 38.00000000 38.00000000
stress 0.4789 1.2875 0.1632 0.0000 -0.0900 0.0000
F1 -0.11420 0.18909 0.02839
F2 -0.00871 0.00556 0.00013
F3 0.11420 0.18909 -0.02839
F4 0.00871 0.00556 -0.00013
F5 0.11418 -0.18497 -0.03561
F6 -0.11418 -0.18497 0.03561
Rb1 -0.00436 -0.00535 -0.00083
Rb2 0.00436 -0.00535 0.00083
Xe1 0.00186 -0.00434 -0.00057
Xe2 -0.00186 -0.00434 0.00057

strain yy -1%
b1 7×5×3 -0.00000000 38.00000000 38.00000000
b2 7×5×3 -0.64172445 34.64860104 34.00687659
b3 7×5×3 -0.00000000 38.00000000 38.00000000
stress -0.5232 -1.3884 -0.1730 0.0000 0.1010 0.0000
F1 0.12489 -0.20204 -0.03079
F2 0.01097 -0.00598 0.00035
F3 -0.12489 -0.20204 0.03079
F4 -0.01097 -0.00598 -0.00035
F5 -0.12475 0.19841 0.03816
F6 0.12475 0.19841 -0.03816
Rb1 0.00593 0.00552 0.00192
Rb2 -0.00593 0.00552 -0.00192
Xe1 -0.00251 0.00410 0.00010
Xe2 0.00251 0.00410 -0.00010

strain zz +1%
b1 7×5×3 -0.00000000 38.00000000 38.00000000
b2 7×5×3 -0.64121675 34.64860104 34.00738429
b3 7×5×3 -0.00000000 38.00000000 38.00000000
stress 0.1818 0.1696 0.3085 0.0000 -0.0027 0.0000
F1 0.00406 0.00285 -0.00294
F2 -0.00435 -0.00203 0.01245
F3 -0.00406 0.00285 0.00294
F4 0.00435 -0.00203 -0.01245
F5 0.00330 -0.00381 -0.00978
F6 -0.00330 -0.00381 0.00978
Rb1 -0.00708 0.00286 -0.00292
Rb2 0.00708 0.00286 0.00292
Xe1 0.00596 0.00013 -0.00477
Xe2 -0.00596 0.00013 0.00477

strain zz -1%
b1 7×5×3 0.00000000 38.00000000 38.00000000
b2 7×5×3 -0.64104660 34.64860104 34.00755444
b3 7×5×3 0.00000000 38.00000000 38.00000000
stress -0.1959 -0.1665 -0.3375 0.0000 0.0032 0.0000
F1 -0.00472 -0.00130 0.00273
F2 0.00562 0.00237 -0.01215
F3 0.00472 -0.00130 -0.00273
F4 -0.00562 0.00237 0.01215
F5 -0.00318 0.00377 0.01038
F6 0.00318 0.00377 -0.01038
Rb1 0.00795 -0.00323 0.00202
Rb2 -0.00795 -0.00323 -0.00202
Xe1 -0.00711 -0.00162 0.00466
Xe2 0.00711 -0.00162 -0.00466

strain yz +2%
b1 7×5×3 0.00129364 38.00000000 38.00129364
b2 7×5×3 -0.64114102 34.64860104 34.00746002
b3 7×5×3 -0.00022229 38.00000000 37.99977771
stress -0.0013 0.0050 -0.0054 0.2600 -0.0018 -0.1928
F1 -0.03597 0.06863 -0.00207
F2 -0.00191 -0.00139 -0.00319
F3 -0.03471 -0.06726 -0.00417
F4 -0.00192 0.00170 -0.00420
F5 0.03387 -0.06577 -0.00594
F6 0.03381 0.06612 -0.00557
Rb1 -0.01129 -0.00723 0.00416
Rb2 -0.01127 0.00668 0.00728
Xe1 0.01454 0.00668 0.00797
Xe2 0.01486 -0.00814 0.00572

strain yz -2%
b1 7×5×3 -0.00129364 38.00000000 37.99870636
b2 7×5×3 -0.64114106 34.64860104 34.00745998
b3 7×5×3 0.00022229 38.00000000 38.00022229
stress -0.0013 0.0050 -0.0054 -0.2600 -0.0018 0.1928
F1 0.03471 -0.06726 0.00417
F2 0.00192 0.00170 0.00420
F3 0.03597 0.06863 0.00207
F4 0.00191 -0.00139 0.00319
F5 -0.03381 0.06612 0.00557
F6 -0.03387 -0.06577 0.00594
Rb1 0.01127 0.00668 -0.00728
Rb2 0.01129 -0.00723 -0.00416
Xe1 -0.01486 -0.00814 -0.00572
Xe2 -0.01454 0.00668 -0.00797

strain xz +2%
b1 7×5×3 0.00000000 38.00000000 38.00000000
b2 7×5×3 -0.64034718 34.64860104 34.00825386
b3 7×5×3 0.00000000 38.00000000 38.00000000
stress -0.1057 -0.1921 -0.0237 0.0000 0.2873 0.0000
F1 0.00749 -0.02236 0.02181
F2 0.04577 -0.00293 -0.00871
F3 -0.00749 -0.02236 -0.02181
F4 -0.04577 -0.00293 0.00871
F5 -0.02784 0.04425 0.00663
F6 0.02784 0.04425 -0.00663
Rb1 -0.04103 -0.01355 -0.01455
Rb2 0.04103 -0.01355 0.01455
Xe1 -0.00548 -0.00542 0.02072
Xe2 0.00548 -0.00542 -0.02072

strain xz -2%
b1 7×5×3 -0.00000000 38.00000000 38.00000000
b2 7×5×3 -0.64191290 34.64860104 34.00668814
b3 7×5×3 0.00000000 38.00000000 38.00000000
stress 0.0734 0.1895 -0.0120 0.0000 -0.2863 0.0000
F1 -0.00865 0.02405 -0.01863
F2 -0.04432 0.00331 0.00558
F3 0.00865 0.02405 0.01863
F4 0.04432 0.00331 -0.00558
F5 0.02698 -0.04335 -0.00880
F6 -0.02698 -0.04335 0.00880
Rb1 0.04357 0.01160 0.01832
Rb2 -0.04357 0.01160 -0.01832
Xe1 0.00324 0.00439 -0.02312
Xe2 -0.00324 0.00439 0.02312

strain xy +2%
b1 7×5×3 -0.00022016 38.00000000 37.99977984
b2 7×5×3 -0.64112213 34.64860104 34.00747891
b3 7×5×3 0.00075686 38.00000000 38.00075686
stress -0.0100 -0.0491 -0.0067 -0.1932 0.0060 0.9074
F1 0.14261 -0.25023 -0.03750
F2 -0.00379 0.00092 -0.00341
F3 0.13129 0.22840 -0.03415
F4 -0.00439 -0.00069 -0.00379
F5 -0.14978 0.26164 0.03887
F6 -0.13701 -0.23786 0.03431
Rb1 0.00779 -0.00852 -0.01422
Rb2 0.00677 0.00765 -0.01406
Xe1 0.00244 0.00190 0.01687
Xe2 0.00407 -0.00318 0.01709

strain xy -2%
b1 7×5×3 0.00022016 38.00000000 38.00022016
b2 7×5×3 -0.64112211 34.64860104 34.00747893
b3 7×5×3 -0.00075686 38.00000000 37.99924314
stress -0.0100 -0.0491 -0.0067 0.1932 0.0060 -0.9074
F1 -0.13129 0.22840 0.03415
F2 0.00439 -0.00069 0.00379
F3 -0.14261 -0.25023 0.03750
F4 0.00379 0.00092 0.00341
F5 0.13701 -0.23786 -0.03431
F6 0.14978 0.26164 -0.03887
Rb1 -0.00677 0.00765 0.01406
Rb2 -0.00779 -0.00852 0.01422
Xe1 -0.00407 -0.00318 -0.01709
Xe2 -0.00244 0.00190 -0.01687
```

A change of one cycle is a polarisation of one electron's charge times that vector over the volume. For the strain xy the phases change by -0.00044, 0.00000, 0.00151 over 4%. Multiplying by the unstrained vectors, dividing by 216.09 Å³ and by the strain, and taking 1 e/Å² as 16.022 C/m² gives -0.008, 0.000, 0.026 C/m² along x, y and z. Here and below a 3×6 matrix has the polarisation along x, y and z as rows and the strains xx, yy, zz, yz, xz and xy as columns. With the atoms held, and averaged over the symmetry, the piezoelectric tensor e in C/m² is:

```
 0.000   0.000   0.000   0.022   0.000  -0.008
-0.017   0.024  -0.003   0.000   0.016   0.000
 0.000   0.000   0.000  -0.008   0.000   0.026
```

Real atoms don't stay put. The strain's forces on them, Λ, shift them by Φ⁻¹Λ, where Φ is the force constants, and the Born charges turn those shifts into a polarisation. The shifts, in Å for a strain of 1, are the following for one atom of each site, along x, y and z:

| Site | xx | yy | zz | yz | xz | xy |
| --- | --- | --- | --- | --- | --- | --- |
| F1 | 0.47 0.65 0.49 | -0.16 1.31 0.59 | 1.81 0.58 1.40 | 0.51 0.29 -0.11 | 0.18 0.37 0.86 | -0.33 -0.79 -0.18 |
| F2 | -1.95 -0.06 1.24 | -1.69 -0.01 0.59 | -1.53 -0.32 0.79 | -0.67 0.17 -0.04 | 0.62 -0.64 -0.27 | 0.44 0.03 -0.30 |
| F5 | 0.09 -0.57 -1.33 | 0.88 -1.08 -1.17 | -0.18 -0.18 -1.94 | 0.40 -0.38 0.15 | -0.53 0.50 -0.82 | -0.34 1.11 0.47 |
| Rb1 | -1.88 0.06 -0.81 | -1.41 -0.22 0.00 | -1.36 -0.12 -0.26 | -0.76 -0.26 -0.02 | -0.80 -0.60 -0.28 | 0.56 -0.05 -0.32 |
| Xe1 | 0.01 -0.08 0.47 | -0.22 0.00 0.21 | -0.49 0.03 0.26 | 0.52 0.04 0.02 | 0.22 0.37 0.19 | -0.34 -0.11 0.33 |

They add this to e, in C/m²:

```
 0.000   0.000   0.000   0.022   0.000   0.013
 0.020  -0.069   0.015   0.000  -0.039   0.000
 0.000   0.000   0.000   0.018   0.000   0.016
```

So the whole tensor is:

```
 0.000   0.000   0.000   0.044   0.000   0.005
 0.003  -0.045   0.012   0.000  -0.023   0.000
 0.000   0.000   0.000   0.010   0.000   0.043
```

Its largest entry has a size of 0.05 ± 0.01 C/m². None of the tests changes it in these digits. With the field's response in HSE06 instead it is 0.05 C/m², which the error bar leaves out.

The same shifts lower the elastic constants by ΛᵀΦ⁻¹Λ/V, from a mean of 70.2 GPa for C₁₁, C₂₂ and C₃₃ with the atoms held to 25.5. At zero field, in GPa, they are:

```
17.1   7.8  10.4   0.0  -2.0   0.0
 7.8  34.3  10.5   0.0  -1.2   0.0
10.4  10.5  25.0   0.0  -1.0   0.0
 0.0   0.0   0.0   8.6   0.0   0.7
-2.0  -1.2  -1.0   0.0   5.4   0.0
 0.0   0.0   0.0   0.7   0.0   7.8
```

The response to a stress is d = e C⁻¹, in pC/N:

```
 0.00   0.00   0.00   5.04   0.00   0.16
-0.24  -1.78   1.14   0.00  -4.50   0.00
 0.00   0.00   0.00   0.68   0.00   5.36
```

Over all directions, the largest longitudinal coefficient, the charge on two faces for a force across them, is 1.8 ± 0.1 pC/N, along (0.00, -1.00, 0.00). Worked out again, it changes by 0.02 with every frequency raised by 0.10%, as the tests moved the first frozen mode, with its noise added in quadrature. With the field's response in HSE06 instead it is 1.8 pC/N, which the error bar leaves out. The strained cells' mesh, cutoff and step weren't tested, and aren't in these error bars. In Kelvin's form, which doubles the shear constants, the lowest eigenvalue of the elastic constants is 8.6 GPa.

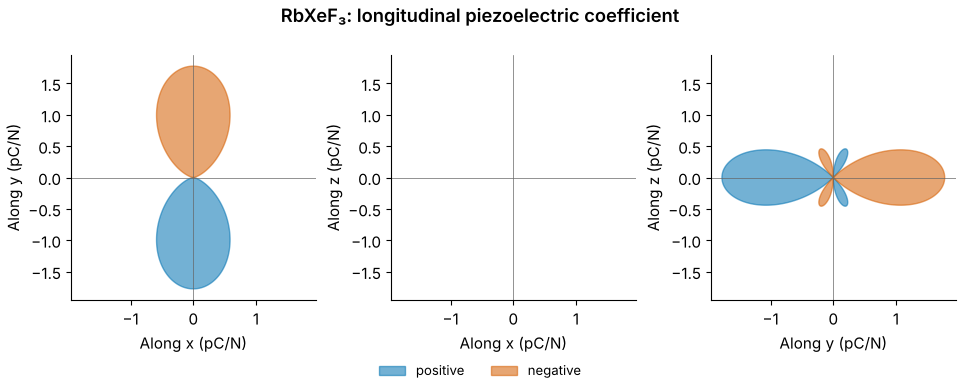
The longitudinal piezoelectric coefficient of polymorph S37 of RbXeF3 in the three Cartesian planes. The distance from the centre is its size along that direction, and the colour its sign. A plane that looks empty has almost none.

### Polarisation

The point group 2 is polar. A polarisation has a meaning only against a non-polar reference, and the nearest centrosymmetric arrangement that was found in this cell needs an atom to move by 1.09 Å, so none is given.

### Second harmonics

Third-order perturbation theory in r²SCAN gives the electrons' static second-order susceptibility, half of which is the second-harmonic tensor. In pm/V, with the harmonic's polarisation as rows and the pump's pairs xx, yy, zz, yz, xz and xy as columns, it returned the susceptibility:

```
 0.0000   0.0000   0.0000  -0.4718   0.0000   0.2067
 0.2067  -0.0853  -0.5360   0.0000  -0.4718   0.0000
 0.0000   0.0000   0.0000  -0.5360   0.0000  -0.4718
```

Halved and averaged over the symmetry, that is:

```
 0.000   0.000   0.000  -0.236   0.000   0.103
 0.103  -0.043  -0.268   0.000  -0.236   0.000
 0.000   0.000   0.000  -0.268   0.000  -0.236
```

The largest static second-harmonic coefficient is d₂₃ = -0.2680 ± 0.0012 pm/V, and the root mean square for a powder is 0.268. That error bar is the program's own estimate, and leaves out the cutoff and the relaxation's tolerance, which can matter more. These are the limits at long wavelength. The indices' dispersion, which decides whether the phases can be matched, isn't included.

The error bars are numerical, and rounded up. They leave out the functional's own error, which is usually the larger, and all effects of temperature.

These are this log's own runs. The modes and the unstrained crystal's tensors are from those of the earlier logs, whose wall times name their builds.

```
Our DFT code, r²SCAN+rVV10, the stress and forces of a strained cell: 10 atoms (P2_1 at rest), 7×5×3 k-points, 500 eV, 30 s (median of 3 runs) on 16 CPU threads (Intel(R) Xeon(R) Processor @ 2.70GHz)
Our DFT code, r²SCAN+rVV10, the stress and forces of a strained cell: 10 atoms (P2_1 at rest), 7×5×3 k-points, 500 eV, 96 s (median of 6 runs) on 16 CPU threads (Intel(R) Xeon(R) Processor @ 2.50GHz)
Our DFT code, r²SCAN+rVV10, the stress and forces of a strained cell: 10 atoms (P2_1 at rest), 7×5×3 k-points, 500 eV, 34 s (median of 3 runs) on 16 CPU threads (Intel(R) Xeon(R) Processor @ 2.30GHz)
```

### Limits

All values are at 0 K, for a single domain.

## Infrared spectrum and reflectivity: polymorph S37 of RbXeF3

### The lines

A vibration absorbs infrared light if it moves charge. Its dipole p is the sum over the atoms of the Born charge times the mass-weighted eigenvector over the root of the mass. The modes are from r²SCAN+rVV10 and the Born charges from r²SCAN, both in our DFT code. A line's strength, averaged over directions, is 974.88 |p|² in km/mol of cells, with p in e/√amu. For the strongest, at 478 cm⁻¹ (A), that is 974.88 × 0.71056 = 692.7 km/mol, or 346.4 for each of the cell's 2 formula units.

| cm⁻¹ | µm | Symmetry | Strength (km/mol per formula unit) | Share of all (%) | Share along x, y, z (%) | Kinetic energy and motion |
| --- | --- | --- | --- | --- | --- | --- |
| 30.3 | 330.1 | A (∥ b) | 0.0211 | 0.0 | 0 100 0 | Xe 69%, F 26%; shifts XeF₂ groups |
| 32.9 | 304.3 | B (⊥ b) | 1.05 | 0.1 | 14 0 86 | Rb 39%, Xe 38%, F 23% |
| 47.4 | 211.1 | B (⊥ b) | 0.228 | 0.0 | 45 0 55 | Xe 60%, F 25%, Rb 15%; shifts XeF₂ groups |
| 47.8 | 209.3 | A (∥ b) | 0.684 | 0.1 | 0 100 0 | Rb 55%, Xe 25%, F 20% |
| 54.2 | 184.5 | A (∥ b) | 0.197 | 0.0 | 0 100 0 | Rb 58%, F 36% |
| 70.3 | 142.2 | A (∥ b) | 0.0276 | 0.0 | 0 100 0 | Xe 73%, F 21%; shifts XeF₂ groups |
| 78.1 | 128.0 | B (⊥ b) | 1.47 | 0.2 | 59 0 41 | Rb 43%, F 30%, Xe 27% |
| 84.2 | 118.8 | B (⊥ b) | 1.79 | 0.2 | 2 0 98 | F 72%, Rb 19%; turns XeF₂ groups |
| 85.0 | 117.6 | A (∥ b) | 0.119 | 0.0 | 0 100 0 | F 70%, Rb 21%; turns XeF₂ groups |
| 94.0 | 106.4 | A (∥ b) | 0.116 | 0.0 | 0 100 0 | Rb 81% |
| 95.3 | 105.0 | B (⊥ b) | 0.212 | 0.0 | 65 0 35 | Rb 67%, F 27% |
| 127.8 | 78.3 | A (∥ b) | 0.0408 | 0.0 | 0 100 0 | F 91%; turns XeF₂ groups |
| 128.3 | 78.0 | B (⊥ b) | 1.37 | 0.2 | 77 0 23 | F 94%; turns XeF₂ groups |
| 161.9 | 61.8 | A (∥ b) | 0.0213 | 0.0 | 0 100 0 | F 86% |
| 170.2 | 58.7 | B (⊥ b) | 102 | 11.5 | 64 0 36 | F 77%, Rb 23% |
| 185.8 | 53.8 | A (∥ b) | 78.9 | 8.9 | 0 100 0 | F 83%, Rb 16% |
| 189.7 | 52.7 | B (⊥ b) | 134 | 15.1 | 39 0 61 | F 81% |
| 192.3 | 52.0 | A (∥ b) | 22.3 | 2.5 | 0 100 0 | F 91% |
| 197.3 | 50.7 | B (⊥ b) | 17.8 | 2.0 | 1 0 99 | F 86% |
| 206.6 | 48.4 | B (⊥ b) | 10.7 | 1.2 | 70 0 30 | F 80%; bends XeF₂ groups |
| 207.7 | 48.1 | A (∥ b) | 0.166 | 0.0 | 0 100 0 | F 80%, Xe 18%; bends XeF₂ groups |
| 239.1 | 41.8 | B (⊥ b) | 1.53 | 0.2 | 25 0 75 | F 86%; bends XeF₂ groups |
| 243.5 | 41.1 | A (∥ b) | 2.25 | 0.3 | 0 100 0 | F 85%; bends XeF₂ groups |
| 478.4 | 20.9 | A (∥ b) | 346 | 39.0 | 0 100 0 | F 78%, Xe 22%; stretches Xe–F out of phase |
| 485.2 | 20.6 | B (⊥ b) | 158 | 17.8 | 94 0 6 | F 77%, Xe 23%; stretches Xe–F out of phase |
| 490.0 | 20.4 | A (∥ b) | 3.77 | 0.4 | 0 100 0 | F 100%; stretches Xe–F symmetrically |
| 493.7 | 20.3 | B (⊥ b) | 2.53 | 0.3 | 97 0 3 | F 100%; stretches Xe–F symmetrically |

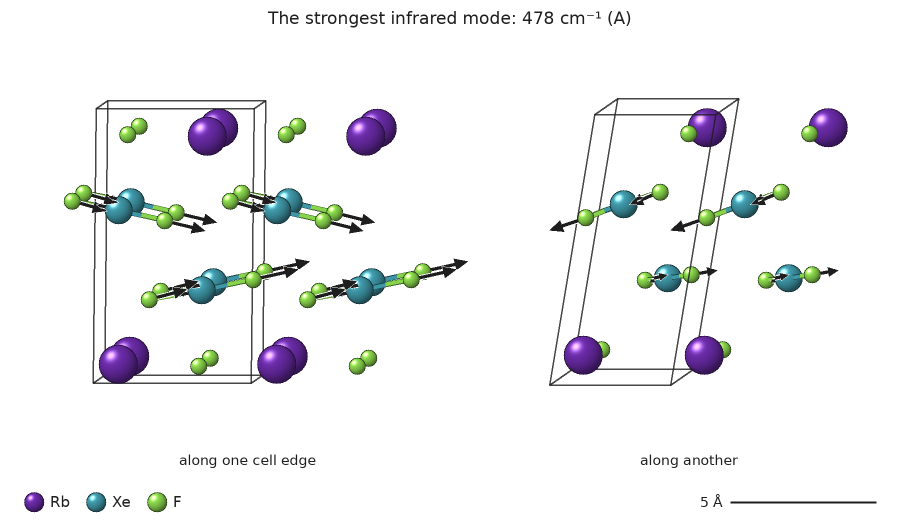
The strongest infrared mode of polymorph S37 of RbXeF3, at 478 cm⁻¹ (A). Its kinetic energy and motion: F 78%, Xe 22%; stretches Xe–F out of phase. The arrows give the atoms' displacements, much enlarged and seen along two edges of the cell. Those under 15% of the largest are left out.

### The spectrum

A line's oscillator tensor is S(αβ) = 4π(e²/4πε₀) p(α) p(β)/V, with e²/4πε₀ = 14.400 eV Å and V = 216.09 Å³, times 521.47² to put it in cm⁻². With ε∞, from the permittivity's run, in the last row:

| cm⁻¹ | S xx | yy | zz | yz | xz | xy |
| --- | --- | --- | --- | --- | --- | --- |
| 30.3 | 0 | 10 | 0 | 0 | 0 | 0 |
| 32.9 | 68 | 0 | 421 | 0 | -169 | 0 |
| 47.4 | 48 | 0 | 59 | 0 | 53 | 0 |
| 47.8 | 0 | 319 | 0 | 0 | 0 | 0 |
| 54.2 | 0 | 92 | 0 | 0 | 0 | 0 |
| 70.3 | 0 | 13 | 0 | 0 | 0 | 0 |
| 78.1 | 407 | 0 | 280 | 0 | -338 | 0 |
| 84.2 | 18 | 0 | 820 | 0 | 121 | 0 |
| 85.0 | 0 | 55 | 0 | 0 | 0 | 0 |
| 94.0 | 0 | 54 | 0 | 0 | 0 | 0 |
| 95.3 | 65 | 0 | 34 | 0 | -47 | 0 |
| 127.8 | 0 | 19 | 0 | 0 | 0 | 0 |
| 128.3 | 494 | 0 | 148 | 0 | -270 | 0 |
| 161.9 | 0 | 10 | 0 | 0 | 0 | 0 |
| 170.2 | 30688 | 0 | 16984 | 0 | -22830 | 0 |
| 185.8 | 0 | 36839 | 0 | 0 | 0 | 0 |
| 189.7 | 24125 | 0 | 38375 | 0 | 30427 | 0 |
| 192.3 | 0 | 10419 | 0 | 0 | 0 | 0 |
| 197.3 | 57 | 0 | 8278 | 0 | 689 | 0 |
| 206.6 | 3478 | 0 | 1525 | 0 | -2303 | 0 |
| 207.7 | 0 | 78 | 0 | 0 | 0 | 0 |
| 239.1 | 176 | 0 | 536 | 0 | -307 | 0 |
| 243.5 | 0 | 1053 | 0 | 0 | 0 | 0 |
| 478.4 | 0 | 161801 | 0 | 0 | 0 | 0 |
| 485.2 | 69475 | 0 | 4557 | 0 | -17793 | 0 |
| 490.0 | 0 | 1763 | 0 | 0 | 0 | 0 |
| 493.7 | 1143 | 0 | 37 | 0 | -206 | 0 |
| ε∞ | 2.379 | 2.589 | 2.215 | 0.000 | -0.043 | 0.000 |

Each line is a damped oscillator, which adds S/(ω₀² − ω² − iγω) to ε∞. A harmonic calculation gives no γ, so for drawing and tabulating the curves it is set to 3 cm⁻¹ plus 2% of ω₀, which is a setting and not a result. The peaks' heights rest on that, and their areas don't. With the complex index N = √ε, the reflectivity at normal incidence is |(N − 1)/(N + 1)|² and the absorption coefficient is 4πω Im N, with ω in cm⁻¹. Where a line is strong enough for its longitudinal frequency to lie well above it compared with the damping, the real part of the permittivity along its polarisation is negative over much of the range between the two, so light of that polarisation is strongly reflected there (a reststrahlen band), with a peak reflectivity that depends on the assumed damping. The permittivity has off-diagonal entries, which mix the polarisations, so these curves from its diagonal are approximate.

| cm⁻¹ | ε xx (real, imaginary) | ε yy (real, imaginary) | ε zz (real, imaginary) | Reflectivity along x, y, z (%) | Mean absorption (cm⁻¹) |
| --- | --- | --- | --- | --- | --- |
| 8 | 4.69, 0.01 | 4.88, 0.01 | 4.77, 0.02 | 13.6 14.2 13.8 | 0.211 |
| 16 | 4.73, 0.01 | 4.91, 0.01 | 4.88, 0.05 | 13.7 14.3 14.2 | 1.09 |
| 24 | 4.80, 0.04 | 4.97, 0.03 | 5.21, 0.16 | 13.9 14.5 15.3 | 4.86 |
| 32 | 4.94, 0.49 | 4.99, 0.09 | 5.86, 2.95 | 14.5 14.6 20.5 | 96.8 |
| 40 | 4.68, 0.07 | 5.26, 0.13 | 3.80, 0.26 | 13.5 15.4 10.4 | 18.5 |
| 48 | 4.67, 0.27 | 4.74, 1.72 | 4.12, 0.36 | 13.5 15.5 11.7 | 109 |
| 56 | 4.80, 0.06 | 4.29, 0.34 | 4.39, 0.08 | 13.9 12.3 12.5 | 27.1 |
| 64 | 4.98, 0.07 | 4.66, 0.07 | 4.67, 0.09 | 14.5 13.5 13.5 | 14.5 |
| 72 | 5.29, 0.19 | 4.80, 0.08 | 5.08, 0.22 | 15.5 13.9 14.9 | 32.2 |
| 80 | 4.48, 0.74 | 4.96, 0.07 | 5.07, 1.02 | 13.2 14.5 15.4 | 139 |
| 88 | 4.92, 0.15 | 4.98, 0.12 | 3.62, 0.67 | 14.3 14.5 10.1 | 86.1 |
| 96 | 5.13, 0.23 | 5.04, 0.13 | 4.35, 0.23 | 15.0 14.7 12.4 | 54.0 |
| 104 | 5.40, 0.12 | 5.23, 0.07 | 4.73, 0.13 | 15.9 15.3 13.7 | 31.4 |
| 112 | 5.74, 0.15 | 5.41, 0.08 | 5.07, 0.14 | 16.9 15.9 14.8 | 36.9 |
| 120 | 6.19, 0.23 | 5.62, 0.10 | 5.45, 0.18 | 18.2 16.6 16.0 | 53.4 |
| 128 | 6.51, 0.91 | 5.87, 0.15 | 5.84, 0.41 | 19.4 17.3 17.3 | 157 |
| 136 | 6.88, 0.40 | 6.21, 0.17 | 6.33, 0.30 | 20.1 18.3 18.6 | 97.5 |
| 144 | 7.98, 0.55 | 6.67, 0.24 | 7.18, 0.43 | 22.8 19.5 20.9 | 134 |
| 152 | 9.74, 1.02 | 7.34, 0.35 | 8.51, 0.75 | 26.6 21.3 24.1 | 227 |
| 160 | 13.47, 2.79 | 8.39, 0.60 | 11.13, 1.84 | 33.3 23.8 29.4 | 507 |
| 168 | 19.34, 19.64 | 10.26, 1.19 | 15.29, 11.42 | 49.4 27.7 41.6 | 2526 |
| 176 | -4.11, 7.69 | 14.48, 3.48 | 4.14, 5.54 | 52.4 34.9 25.5 | 3071 |
| 184 | 5.57, 6.46 | 18.68, 24.45 | 14.02, 9.09 | 28.4 52.3 38.6 | 3726 |
| 192 | -9.09, 13.44 | -7.96, 14.50 | -10.47, 22.40 | 64.0 61.8 65.6 | 9050 |
| 200 | -4.43, 2.71 | -5.67, 2.86 | -10.30, 7.09 | 66.7 72.6 73.1 | 6722 |
| 208 | -3.41, 2.86 | -2.16, 1.08 | -6.10, 2.57 | 58.1 65.4 76.4 | 5243 |
| 216 | -1.97, 0.75 | -0.51, 0.55 | -3.61, 0.90 | 71.3 43.1 81.9 | 3740 |
| 224 | -0.81, 0.39 | 0.48, 0.35 | -2.12, 0.50 | 64.1 4.1 80.5 | 2468 |
| 232 | -0.10, 0.27 | 1.17, 0.29 | -1.17, 0.38 | 35.6 0.6 73.3 | 1618 |
| 240 | 0.32, 0.26 | 1.71, 0.48 | -0.75, 0.49 | 7.7 2.5 55.8 | 1316 |
| 248 | 0.66, 0.15 | 1.50, 0.37 | -0.36, 0.21 | 1.2 1.5 61.8 | 892 |
| 256 | 0.95, 0.11 | 1.88, 0.16 | 0.02, 0.14 | 0.1 2.5 34.0 | 387 |
| 264 | 1.18, 0.09 | 2.15, 0.11 | 0.30, 0.11 | 0.2 3.6 8.6 | 193 |
| 272 | 1.36, 0.08 | 2.35, 0.09 | 0.52, 0.08 | 0.6 4.4 2.7 | 137 |
| 280 | 1.52, 0.06 | 2.52, 0.08 | 0.70, 0.07 | 1.1 5.2 0.8 | 109 |
| 288 | 1.65, 0.06 | 2.67, 0.07 | 0.85, 0.06 | 1.6 5.8 0.2 | 91.6 |
| 296 | 1.77, 0.05 | 2.80, 0.07 | 0.97, 0.05 | 2.0 6.4 0.0 | 80.3 |
| 304 | 1.87, 0.05 | 2.92, 0.07 | 1.08, 0.04 | 2.4 6.9 0.0 | 72.6 |
| 312 | 1.97, 0.04 | 3.04, 0.06 | 1.17, 0.04 | 2.8 7.3 0.2 | 67.4 |
| 320 | 2.05, 0.04 | 3.15, 0.07 | 1.26, 0.03 | 3.2 7.8 0.3 | 64.1 |
| 328 | 2.13, 0.04 | 3.26, 0.07 | 1.33, 0.03 | 3.5 8.2 0.5 | 62.3 |
| 336 | 2.21, 0.04 | 3.36, 0.07 | 1.39, 0.03 | 3.8 8.7 0.7 | 61.8 |
| 344 | 2.29, 0.04 | 3.47, 0.07 | 1.45, 0.02 | 4.2 9.1 0.9 | 62.5 |
| 352 | 2.36, 0.04 | 3.59, 0.08 | 1.50, 0.02 | 4.5 9.6 1.0 | 64.5 |
| 360 | 2.43, 0.04 | 3.71, 0.09 | 1.55, 0.02 | 4.8 10.0 1.2 | 67.9 |
| 368 | 2.50, 0.05 | 3.84, 0.10 | 1.59, 0.02 | 5.1 10.5 1.3 | 72.8 |
| 376 | 2.58, 0.05 | 3.99, 0.11 | 1.63, 0.02 | 5.4 11.1 1.5 | 79.5 |
| 384 | 2.66, 0.06 | 4.15, 0.13 | 1.67, 0.02 | 5.8 11.7 1.6 | 88.6 |
| 392 | 2.75, 0.06 | 4.34, 0.15 | 1.71, 0.02 | 6.1 12.4 1.8 | 101 |
| 400 | 2.84, 0.07 | 4.56, 0.18 | 1.74, 0.02 | 6.5 13.1 1.9 | 117 |
| 408 | 2.95, 0.09 | 4.82, 0.22 | 1.77, 0.02 | 7.0 14.0 2.0 | 139 |
| 416 | 3.08, 0.10 | 5.13, 0.28 | 1.80, 0.02 | 7.5 15.1 2.1 | 169 |
| 424 | 3.23, 0.13 | 5.54, 0.36 | 1.83, 0.02 | 8.1 16.3 2.3 | 212 |
| 432 | 3.42, 0.17 | 6.07, 0.49 | 1.87, 0.02 | 8.9 17.9 2.4 | 276 |
| 440 | 3.67, 0.23 | 6.80, 0.71 | 1.90, 0.02 | 9.9 20.0 2.5 | 376 |
| 448 | 4.00, 0.33 | 7.86, 1.12 | 1.94, 0.03 | 11.2 22.8 2.7 | 547 |
| 456 | 4.49, 0.52 | 9.55, 1.99 | 1.99, 0.04 | 13.1 26.8 2.9 | 873 |
| 464 | 5.28, 0.95 | 12.46, 4.35 | 2.05, 0.07 | 15.9 32.9 3.2 | 1627 |
| 472 | 6.61, 2.16 | 16.05, 13.37 | 2.15, 0.15 | 20.9 43.6 3.6 | 3993 |
| 480 | 7.73, 6.87 | -3.99, 25.25 | 2.24, 0.45 | 30.7 60.4 4.4 | 10331 |
| 488 | -1.99, 9.46 | -9.70, 8.27 | 1.61, 0.62 | 46.3 69.6 2.7 | 12273 |
| 496 | -2.79, 3.03 | -6.11, 3.18 | 1.58, 0.20 | 51.7 72.7 1.4 | 9321 |
| 504 | -1.30, 1.20 | -3.79, 1.57 | 1.69, 0.08 | 48.3 73.1 1.7 | 6876 |
| 512 | -0.39, 0.62 | -2.38, 0.93 | 1.76, 0.04 | 35.2 71.5 2.0 | 5010 |
| 520 | 0.17, 0.38 | -1.47, 0.61 | 1.80, 0.03 | 13.3 68.0 2.1 | 3477 |
| 528 | 0.54, 0.25 | -0.84, 0.43 | 1.84, 0.02 | 2.8 61.8 2.3 | 2474 |
| 536 | 0.80, 0.18 | -0.37, 0.32 | 1.86, 0.02 | 0.5 50.6 2.4 | 1715 |
| 544 | 1.00, 0.14 | -0.02, 0.25 | 1.88, 0.01 | 0.1 29.3 2.5 | 996 |
| 552 | 1.15, 0.11 | 0.27, 0.20 | 1.90, 0.01 | 0.2 9.9 2.5 | 543 |
| 560 | 1.27, 0.08 | 0.49, 0.16 | 1.92, 0.01 | 0.4 3.3 2.6 | 362 |
| 568 | 1.37, 0.07 | 0.68, 0.13 | 1.93, 0.01 | 0.6 1.1 2.6 | 270 |
| 576 | 1.45, 0.06 | 0.84, 0.11 | 1.94, 0.01 | 0.9 0.3 2.7 | 213 |
| 584 | 1.52, 0.05 | 0.98, 0.10 | 1.95, 0.01 | 1.1 0.1 2.7 | 174 |
| 592 | 1.58, 0.04 | 1.09, 0.08 | 1.96, 0.01 | 1.3 0.1 2.8 | 146 |
| 600 | 1.63, 0.04 | 1.19, 0.07 | 1.97, 0.00 | 1.5 0.2 2.8 | 125 |
| 608 | 1.68, 0.03 | 1.28, 0.06 | 1.98, 0.00 | 1.7 0.4 2.9 | 109 |
| 616 | 1.72, 0.03 | 1.36, 0.06 | 1.99, 0.00 | 1.8 0.6 2.9 | 95.4 |
| 624 | 1.75, 0.03 | 1.43, 0.05 | 2.00, 0.00 | 2.0 0.8 2.9 | 84.8 |
| 632 | 1.79, 0.02 | 1.50, 0.05 | 2.00, 0.00 | 2.1 1.0 3.0 | 75.9 |

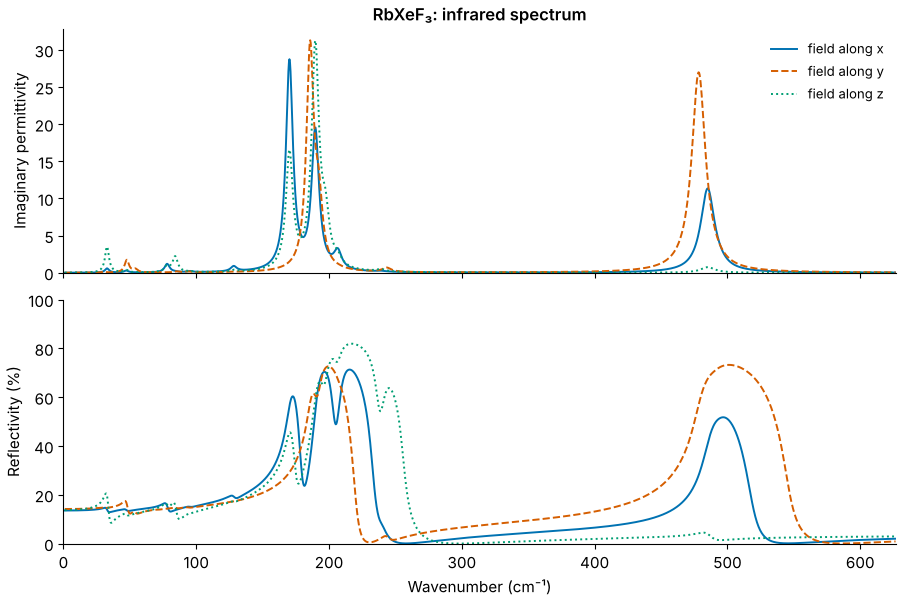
The imaginary permittivity (top) and the reflectivity at normal incidence (bottom) of polymorph S37 of RbXeF3, for light polarised along each Cartesian axis. Each line has an assumed width of 3 cm⁻¹ plus 2% of its frequency.

Without damping, the widest bands of negative permittivity are 485–518 cm⁻¹ along x; 479–545 cm⁻¹ along y; 207–238 cm⁻¹ along z.

### Error bars

The whole strength is 888 ± 2 km/mol per formula unit. Worked out again, it changes by 1.1 with the Born charges raised by the program's estimate of their error. With the field's response in HSE06 instead it is 925 km/mol per formula unit, which the error bar leaves out.

The error bars are numerical, and rounded up. They leave out the functional's own error, which is usually the larger, and all effects of temperature.

### Limits

Widths are assumed. Overtones, combinations, free carriers and the shifts that a powder's grains cause are left out.

## Raman spectrum: polymorph S37 of RbXeF3

### The Raman tensors

A vibration scatters light if it changes the polarisability. The modes are from r²SCAN+rVV10. Third-order perturbation theory in r²SCAN, in our DFT code, gives how a shift of each atom changes the cell's polarisability. It also gives an estimate of its own error.

It returned these slopes of the polarisability in Å², for a shift of each atom along each axis, and 0.0302 Å² as its estimate of any one's error. They were then made to sum to zero over the atoms, and averaged over the symmetry.

| Atom | Shift | xx | yy | zz | yz | xz | xy |
| --- | --- | --- | --- | --- | --- | --- | --- |
| F1 | x | 4.8387 | 3.1310 | 2.9538 | 0.4877 | -0.1787 | -3.4670 |
| F1 | y | -5.0888 | -8.1430 | -4.4820 | -0.7196 | 0.1726 | 4.1930 |
| F1 | z | -1.5408 | -0.5705 | -1.6532 | -2.0546 | 1.6134 | 0.5482 |
| F2 | x | 0.4344 | 0.0564 | 0.1263 | -0.0275 | -0.0230 | -0.0043 |
| F2 | y | -0.1028 | 0.0796 | 0.0437 | 0.1311 | 0.4644 | -0.1521 |
| F2 | z | 0.3144 | 0.1675 | 0.1297 | -0.1067 | -0.3929 | 0.3011 |
| F3 | x | -4.8387 | -3.1310 | -2.9538 | 0.4877 | 0.1787 | -3.4670 |
| F3 | y | -5.0888 | -8.1430 | -4.4820 | 0.7196 | 0.1726 | -4.1930 |
| F3 | z | 1.5408 | 0.5705 | 1.6532 | -2.0546 | -1.6134 | 0.5482 |
| F4 | x | -0.4344 | -0.0564 | -0.1263 | -0.0275 | 0.0230 | -0.0043 |
| F4 | y | -0.1028 | 0.0796 | 0.0437 | -0.1311 | 0.4644 | 0.1521 |
| F4 | z | -0.3144 | -0.1675 | -0.1297 | -0.1067 | 0.3929 | 0.3011 |
| F5 | x | -5.2504 | -3.3430 | -2.7634 | -0.4490 | 1.3819 | 3.6313 |
| F5 | y | 4.6185 | 8.0395 | 3.5998 | 0.8540 | -0.9902 | -4.2046 |
| F5 | z | 0.6651 | 0.6759 | 0.8161 | 1.9638 | -1.7609 | -0.6062 |
| F6 | x | 5.2504 | 3.3430 | 2.7634 | -0.4490 | -1.3819 | 3.6313 |
| F6 | y | 4.6185 | 8.0395 | 3.5998 | -0.8540 | -0.9902 | 4.2046 |
| F6 | z | -0.6651 | -0.6759 | -0.8161 | 1.9638 | 1.7609 | -0.6062 |
| Rb1 | x | 0.0211 | 0.2184 | 0.1345 | -0.0915 | -0.6573 | 0.1230 |
| Rb1 | y | 0.1767 | -0.1717 | 0.1577 | 0.6827 | -0.0495 | 0.0866 |
| Rb1 | z | 1.2109 | 0.9667 | 2.0184 | 0.1388 | -0.0868 | -0.4959 |
| Rb2 | x | -0.0211 | -0.2184 | -0.1345 | -0.0915 | 0.6573 | 0.1230 |
| Rb2 | y | 0.1767 | -0.1717 | 0.1577 | -0.6827 | -0.0495 | -0.0866 |
| Rb2 | z | -1.2109 | -0.9667 | -2.0184 | 0.1388 | 0.0868 | -0.4959 |
| Xe1 | x | -0.1233 | -0.1403 | 0.1115 | 0.0803 | 1.9784 | -0.2831 |
| Xe1 | y | 0.3963 | 0.1955 | 0.6808 | -0.8517 | 0.4026 | -0.1786 |
| Xe1 | z | -0.1060 | -1.0578 | -1.0254 | 0.0587 | -0.0204 | 0.2528 |
| Xe2 | x | 0.1233 | 0.1403 | -0.1115 | 0.0803 | -1.9784 | -0.2831 |
| Xe2 | y | 0.3963 | 0.1955 | 0.6808 | 0.8517 | 0.4026 | 0.1786 |
| Xe2 | z | 0.1060 | 1.0578 | 1.0254 | 0.0587 | 0.0204 | 0.2528 |

Summing over the atoms with a mode's eigenvector, over the roots of the masses, gives its Raman tensor, in Å²/√amu. A degenerate mode has one for each partner.

| cm⁻¹ | Symmetry | xx | yy | zz | yz | xz | xy |
| --- | --- | --- | --- | --- | --- | --- | --- |
| 30.3 | A | -0.012 | 0.057 | 0.075 | 0.000 | -0.034 | 0.000 |
| 32.9 | B | 0.000 | 0.000 | 0.000 | -0.110 | 0.000 | -0.025 |
| 47.4 | B | 0.000 | 0.000 | 0.000 | 0.244 | 0.000 | 0.082 |
| 47.8 | A | 0.039 | -0.028 | -0.003 | 0.000 | 0.079 | 0.000 |
| 54.2 | A | -0.111 | 0.138 | 0.134 | 0.000 | -0.383 | 0.000 |
| 70.3 | A | 0.146 | -0.149 | -0.110 | 0.000 | 0.136 | 0.000 |
| 78.1 | B | 0.000 | 0.000 | 0.000 | -0.069 | 0.000 | -0.130 |
| 84.2 | B | 0.000 | 0.000 | 0.000 | -0.434 | 0.000 | -0.294 |
| 85.0 | A | 0.592 | -0.248 | 0.110 | 0.000 | 0.132 | 0.000 |
| 94.0 | A | -0.081 | 0.242 | 0.164 | 0.000 | 0.075 | 0.000 |
| 95.3 | B | 0.000 | 0.000 | 0.000 | 0.066 | 0.000 | 0.191 |
| 127.8 | A | -0.508 | 0.630 | -0.254 | 0.000 | 0.611 | 0.000 |
| 128.3 | B | 0.000 | 0.000 | 0.000 | 0.670 | 0.000 | -0.117 |
| 161.9 | A | -0.156 | 0.017 | -0.093 | 0.000 | -0.071 | 0.000 |
| 170.2 | B | 0.000 | 0.000 | 0.000 | 0.063 | 0.000 | -0.050 |
| 185.8 | A | 0.112 | -0.066 | -0.003 | 0.000 | -0.217 | 0.000 |
| 189.7 | B | 0.000 | 0.000 | 0.000 | -0.006 | 0.000 | -0.070 |
| 192.3 | A | 0.033 | 0.005 | 0.065 | 0.000 | -0.051 | 0.000 |
| 197.3 | B | 0.000 | 0.000 | 0.000 | 0.083 | 0.000 | -0.035 |
| 206.6 | B | 0.000 | 0.000 | 0.000 | -0.140 | 0.000 | 0.002 |
| 207.7 | A | -0.084 | -0.145 | -0.021 | 0.000 | 0.021 | 0.000 |
| 239.1 | B | 0.000 | 0.000 | 0.000 | 0.029 | 0.000 | 0.046 |
| 243.5 | A | 0.195 | -0.118 | 0.180 | 0.000 | -0.058 | 0.000 |
| 478.4 | A | 0.216 | 0.359 | -0.029 | 0.000 | -0.391 | 0.000 |
| 485.2 | B | 0.000 | 0.000 | 0.000 | -0.043 | 0.000 | 0.331 |
| 490.0 | A | 3.150 | 3.923 | 2.345 | 0.000 | -0.493 | 0.000 |
| 493.7 | B | 0.000 | 0.000 | 0.000 | 0.550 | 0.000 | -2.485 |

### The lines of a powder

A powder sees only a tensor's mean a and its anisotropy γ, summed in squares over any partners. The activity, here for each primitive cell, is 45a² + 7γ², and the depolarisation ratio is 3γ²/(45a² + 4γ²), which is 0.75 unless the mode keeps the whole symmetry. For the strongest line, at 490 cm⁻¹ (A), a² = 9.8552 and γ² = 2.5978 Å⁴/amu, so 45a² + 7γ² = 461.67. A line's area is the activity times (ν₀ − ν)⁴ (n + 1)/ν, where ν₀ is the laser's 18,797 cm⁻¹ and n is the mode's occupation, here 0.105 at 300 K. These modes include polar ones. Light that is sent straight back makes a wave along its own path, whose field mixes those modes and moves some of their scattering to other frequencies. So the waves were found for 300 directions, and each one's scattering was shared among the modes that it is made of, with a weight of 1/(1 + (Δ/15 cm⁻¹)⁴) for its distance Δ from each. That usually lowers a polar line's activity, and mixing can raise it. The depolarisation ratios are those of the plain tensors. For this line the activity that is seen becomes 441.75. As the share of the light that is sent straight back, this line's is 302 × 10⁻⁹ per cm and steradian.

| cm⁻¹ | Symmetry | a² | γ² | Activity (Å⁴/amu) | Activity seen | Depolarisation | Area (strongest = 100) | Kinetic energy and motion |
| --- | --- | --- | --- | --- | --- | --- | --- | --- |
| 30.3 | A | 0.0016 | 0.0099 | 0.142 | 0.147 | 0.27 | 4.0 | Xe 69%, F 26%; shifts XeF₂ groups |
| 32.9 | B | 0 | 0.0382 | 0.267 | 0.252 | 0.75 | 5.8 | Rb 39%, Xe 38%, F 23% |
| 47.4 | B | 0 | 0.198 | 1.39 | 1.33 | 0.75 | 15.2 | Xe 60%, F 25%, Rb 15%; shifts XeF₂ groups |
| 47.8 | A | 0 | 0.0222 | 0.155 | 0.186 | 0.75 | 2.1 | Rb 55%, Xe 25%, F 20% |
| 54.2 | A | 0.0029 | 0.501 | 3.64 | 3.68 | 0.70 | 32.7 | Rb 58%, F 36% |
| 70.3 | A | 0.0014 | 0.133 | 0.991 | 0.981 | 0.67 | 5.4 | Xe 73%, F 21%; shifts XeF₂ groups |
| 78.1 | B | 0 | 0.0647 | 0.453 | 0.600 | 0.75 | 2.7 | Rb 43%, F 30%, Xe 27% |
| 84.2 | B | 0 | 0.825 | 5.77 | 5.86 | 0.75 | 23.0 | F 72%, Rb 19%; turns XeF₂ groups |
| 85.0 | A | 0.0229 | 0.585 | 5.13 | 4.90 | 0.52 | 18.9 | F 70%, Rb 21%; turns XeF₂ groups |
| 94.0 | A | 0.0117 | 0.102 | 1.24 | 1.22 | 0.33 | 3.9 | Rb 81% |
| 95.3 | B | 0 | 0.122 | 0.856 | 0.881 | 0.75 | 2.8 | Rb 67%, F 27% |
| 127.8 | A | 0.0019 | 2.19 | 15.4 | 15.5 | 0.74 | 28.8 | F 91%; turns XeF₂ groups |
| 128.3 | B | 0 | 1.39 | 9.71 | 9.60 | 0.75 | 17.7 | F 94%; turns XeF₂ groups |
| 161.9 | A | 0.0060 | 0.0381 | 0.537 | 0.537 | 0.27 | 0.7 | F 86% |
| 170.2 | B | 0 | 0.0195 | 0.136 | 0.167 | 0.75 | 0.2 | F 77%, Rb 23% |
| 185.8 | A | 0.0002 | 0.166 | 1.17 | 0.572 | 0.74 | 0.6 | F 83%, Rb 16% |
| 189.7 | B | 0 | 0.0150 | 0.105 | 0.220 | 0.75 | 0.2 | F 81% |
| 192.3 | A | 0.0012 | 0.0106 | 0.128 | 0.121 | 0.33 | 0.1 | F 91% |
| 197.3 | B | 0 | 0.0243 | 0.170 | 0.186 | 0.75 | 0.2 | F 86% |
| 206.6 | B | 0 | 0.0586 | 0.410 | 0.405 | 0.75 | 0.3 | F 80%; bends XeF₂ groups |
| 207.7 | A | 0.0069 | 0.0129 | 0.401 | 0.400 | 0.11 | 0.3 | F 80%, Xe 18%; bends XeF₂ groups |
| 239.1 | B | 0 | 0.0088 | 0.0618 | 0.145 | 0.75 | 0.1 | F 86%; bends XeF₂ groups |
| 243.5 | A | 0.0073 | 0.104 | 1.05 | 0.881 | 0.42 | 0.6 | F 85%; bends XeF₂ groups |
| 478.4 | A | 0.0331 | 0.573 | 5.50 | 8.84 | 0.45 | 2.1 | F 78%, Xe 22%; stretches Xe–F out of phase |
| 485.2 | B | 0 | 0.334 | 2.34 | 15.0 | 0.75 | 3.4 | F 77%, Xe 23%; stretches Xe–F out of phase |
| 490.0 | A | 9.86 | 2.60 | 462 | 442 | 0.02 | 100.0 | F 100%; stretches Xe–F symmetrically |
| 493.7 | B | 0 | 19.4 | 136 | 134 | 0.75 | 29.9 | F 100%; stretches Xe–F symmetrically |

The Raman tensors are static ones, which hold for a laser well below the crystal's electronic transitions. On its k-mesh, r²SCAN+rVV10 gives 2.39 eV for both the gap and the smallest direct gap. The r²SCAN run for the field gives a gap of 2.41 eV on its own mesh. HSE06 gives 3.84 eV, on the mesh of its run in a field. The laser's 2.33 eV is 0.06 eV below the smallest calculated gap, where the approach to resonance can already strengthen some lines more than others.

These gaps are only a guide to where absorption starts, since semilocal functionals tend to make gaps too small, a k-mesh can miss the band edges, and excitons are left out. The modes' frequencies and symmetries don't depend on the laser, but the strengths are those of scattering far from resonance, and a spectrum measured with this laser may have different ones.

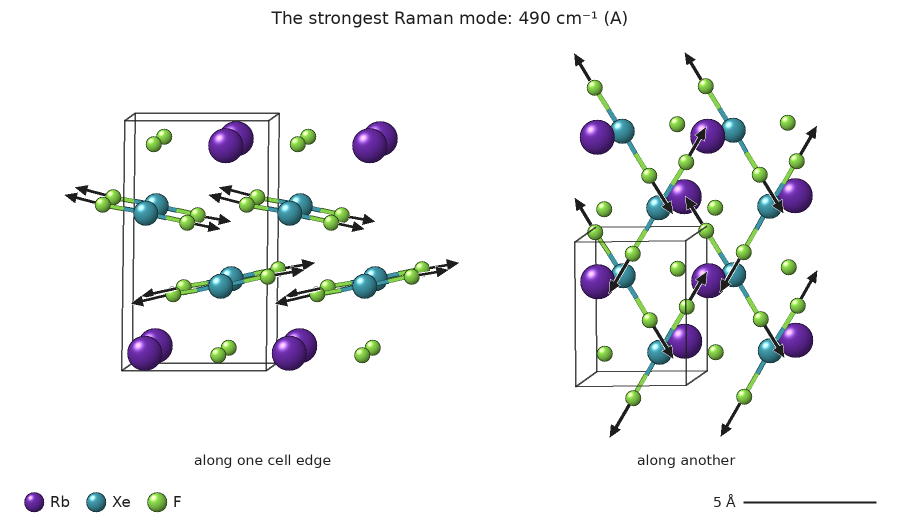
The strongest Raman mode of polymorph S37 of RbXeF3, at 490 cm⁻¹ (A). Its kinetic energy and motion: F 100%; stretches Xe–F symmetrically. The arrows give the atoms' displacements, much enlarged and seen along two edges of the cell. Those under 15% of the largest are left out.

With each line a Lorentzian of 6 cm⁻¹, an assumed width, the spectrum's peaks are as follows, in % of the tallest.

| cm⁻¹ | Height |
| --- | --- |
| 32 | 8.7 |
| 48 | 21.0 |
| 54 | 32.2 |
| 70 | 8.1 |
| 84 | 38.0 |
| 94 | 9.7 |
| 128 | 41.2 |
| 162 | 1.1 |
| 169 | 0.6 |
| 186 | 0.8 |
| 197 | 0.4 |
| 207 | 0.7 |
| 243 | 0.6 |
| 490 | 100.0 |

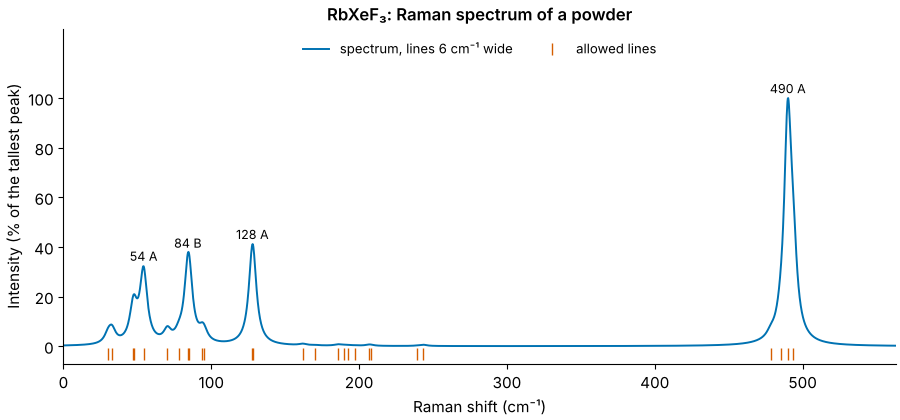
The Stokes Raman spectrum of a powder of polymorph S37 of RbXeF3, for a laser at 532 nm and 300 K, with resonance left out, with an assumed width of 6 cm⁻¹. The ticks mark every real line that symmetry allows.

### Error bars

The program's estimate of 0.0302 Å² is 0% of the largest slope, 8.14 Å². An area goes as a slope's square, so the strongest lines' areas are within about 1%, and weak lines' less well.

The error bars are numerical, and rounded up. They leave out the functional's own error, which is usually the larger, and all effects of temperature.

```
Our DFT code, r²SCAN, the Raman tensors by third-order perturbation theory: 10 atoms (P2_1 at rest), 6×4×3 k-points, 500 eV, 63 s on 16 CPU threads (Intel(R) Xeon(R) Processor @ 2.30GHz)
```

### Limits

The polarisability is the static one. Widths are assumed, and overtones and longitudinal lines are left out.

## The vibrations under pressure: polymorph S37 of RbXeF3

The modes are from r²SCAN+rVV10, in our DFT code.

Pressure shortens bonds and usually raises their frequencies, and a mode that falls instead may point to a coming distortion. The elastic constants and the atoms' shifts under strain, from strained cells, gave the cell and the atoms for a small pressure of each sign. Each of those cells then had its force constants calculated as the relaxed one had, by displacements of 0.015 Å in r²SCAN+rVV10, in our DFT code.

### The squeezed cell

Its vectors, as rows in Å, are:

```
 4.1827   0.0000  -0.0392
 0.0000   5.4618   0.0000
-1.6393   0.0000   9.3614
```

It returned this stress in GPa, positive in tension:

```
-0.1618   0.0000  -0.0013
 0.0000  -0.1503   0.0000
-0.0013   0.0000  -0.1668
```

So its pressure is +0.1603 GPa from the relaxed cell's -0.0007, at a volume -1.20% from it. The largest force left on an atom is 1.4 meV/Å. Its displaced cells returned these forces in eV/Å, with the shifts in Å:

```
at rest
F1 -0.00030 0.00134 0.00035
F2 0.00060 0.00021 0.00028
F3 0.00030 0.00134 -0.00035
F4 -0.00060 0.00021 -0.00028
F5 -0.00005 -0.00055 -0.00076
F6 0.00005 -0.00055 0.00076
Rb1 0.00051 -0.00049 0.00007
Rb2 -0.00051 -0.00049 -0.00007
Xe1 -0.00058 -0.00051 0.00021
Xe2 0.00058 -0.00051 -0.00021

F1 moved by 0.01500 0.00000 -0.00014
F1 -0.07655 0.08609 0.02519
F2 0.00106 0.00022 -0.00082
F3 -0.00031 0.00048 -0.00064
F4 0.00161 0.00277 0.00091
F5 -0.00265 -0.01925 -0.00391
F6 0.00013 -0.00061 0.00236
Rb1 0.00390 -0.00217 -0.00700
Rb2 -0.00047 -0.00060 0.00027
Xe1 0.00056 0.00213 -0.00132
Xe2 0.07272 -0.06908 -0.01504

F1 moved by -0.01500 0.00000 0.00014
F1 0.07664 -0.08658 -0.02477
F2 0.00013 0.00020 0.00138
F3 0.00090 0.00220 -0.00005
F4 -0.00280 -0.00236 -0.00149
F5 0.00258 0.01845 0.00247
F6 -0.00002 -0.00050 -0.00080
Rb1 -0.00282 0.00106 0.00687
Rb2 -0.00055 -0.00037 -0.00041
Xe1 -0.00168 -0.00313 0.00169
Xe2 -0.07239 0.07103 0.01511

F1 moved by 0.00000 0.01500 0.00000
F1 0.08917 -0.16643 -0.02486
F2 0.00006 0.00030 0.00276
F3 0.00116 0.00326 0.00057
F4 -0.00201 -0.00044 -0.00440
F5 -0.01738 0.02346 0.00248
F6 0.00000 -0.00047 0.00112
Rb1 -0.00214 -0.00158 0.00250
Rb2 -0.00050 -0.00017 -0.00050
Xe1 -0.00153 -0.00289 -0.00125
Xe2 -0.06684 0.14495 0.02158

F1 moved by 0.00000 -0.01500 0.00000
F1 -0.08317 0.15989 0.02378
F2 0.00114 0.00013 -0.00218
F3 -0.00056 -0.00057 -0.00123
F4 0.00077 0.00081 0.00387
F5 0.01657 -0.02417 -0.00383
F6 0.00012 -0.00060 0.00037
Rb1 0.00320 0.00054 -0.00240
Rb2 -0.00052 -0.00078 0.00033
Xe1 0.00034 0.00178 0.00167
Xe2 0.06211 -0.13703 -0.02038

F1 moved by -0.00259 0.00000 0.01478
F1 0.03676 -0.03719 -0.04119
F2 0.00068 0.00029 0.00584
F3 0.00014 0.00058 0.00270
F4 -0.00169 -0.00196 0.00229
F5 -0.00359 0.00826 -0.01722
F6 -0.00033 -0.00111 0.00304
Rb1 -0.00725 0.00306 0.00868
Rb2 -0.00058 -0.00015 -0.00393
Xe1 -0.00028 -0.00114 0.00133
Xe2 -0.02386 0.02936 0.03845

F1 moved by 0.00259 0.00000 -0.01478
F1 -0.03809 0.04037 0.04269
F2 0.00052 0.00012 -0.00530
F3 0.00045 0.00206 -0.00338
F4 0.00059 0.00247 -0.00285
F5 0.00342 -0.00925 0.01556
F6 0.00047 0.00002 -0.00147
Rb1 0.00871 -0.00431 -0.00910
Rb2 -0.00044 -0.00083 0.00381
Xe1 -0.00085 0.00004 -0.00063
Xe2 0.02520 -0.03069 -0.03932

F2 moved by 0.01500 0.00000 -0.00014
F1 0.00018 0.00079 0.00046
F2 -0.02839 0.00009 -0.00561
F3 0.00247 0.00268 -0.00114
F4 0.00024 0.00023 0.00035
F5 0.00016 -0.00086 -0.00035
F6 0.00148 0.00029 -0.00037
Rb1 0.02373 0.00001 0.00151
Rb2 0.00062 -0.00081 0.00032
Xe1 -0.00073 -0.00235 0.00541
Xe2 0.00026 -0.00007 -0.00057

F2 moved by -0.01500 0.00000 0.00014
F1 -0.00078 0.00191 0.00024
F2 0.02950 0.00037 0.00508
F3 -0.00190 -0.00003 0.00046
F4 -0.00145 0.00018 -0.00096
F5 -0.00026 -0.00025 -0.00115
F6 -0.00133 -0.00135 0.00189
Rb1 -0.02263 -0.00099 -0.00004
Rb2 -0.00155 -0.00018 -0.00043
Xe1 -0.00050 0.00131 -0.00526
Xe2 0.00089 -0.00096 0.00017

F2 moved by 0.00000 0.01500 0.00000
F1 -0.00028 0.00141 0.00043
F2 0.00057 -0.03439 -0.00098
F3 -0.00221 0.00075 0.00142
F4 -0.00061 0.00339 0.00010
F5 -0.00005 -0.00044 -0.00057
F6 -0.00160 -0.00205 0.00047
Rb1 0.00039 0.00214 -0.00033
Rb2 -0.00169 0.02576 -0.00023
Xe1 0.00473 0.00457 0.00022
Xe2 0.00075 -0.00114 -0.00054

F2 moved by 0.00000 -0.01500 0.00000
F1 -0.00031 0.00124 0.00025
F2 0.00087 0.03456 0.00179
F3 0.00288 0.00199 -0.00219
F4 -0.00057 -0.00298 -0.00052
F5 -0.00006 -0.00064 -0.00095
F6 0.00168 0.00093 0.00101
Rb1 0.00060 -0.00310 0.00029
Rb2 0.00038 -0.02649 0.00000
Xe1 -0.00587 -0.00563 0.00021
Xe2 0.00040 0.00012 0.00009

F2 moved by -0.00259 0.00000 0.01478
F1 -0.00141 0.00387 0.00571
F2 0.00022 -0.00109 -0.03274
F3 0.00112 0.00512 0.00255
F4 -0.00011 -0.00011 -0.00203
F5 -0.00071 0.00081 0.00350
F6 -0.00119 -0.00291 0.00378
Rb1 -0.00199 -0.00097 0.01918
Rb2 -0.00062 -0.00064 0.00955
Xe1 0.00274 -0.00037 -0.00116
Xe2 0.00196 -0.00371 -0.00834

F2 moved by 0.00259 0.00000 -0.01478
F1 0.00082 -0.00118 -0.00502
F2 0.00138 0.00160 0.03296
F3 -0.00054 -0.00254 -0.00327
F4 -0.00108 0.00052 0.00136
F5 0.00060 -0.00190 -0.00502
F6 0.00132 0.00184 -0.00229
Rb1 0.00263 -0.00002 -0.01831
Rb2 -0.00036 -0.00035 -0.00967
Xe1 -0.00397 -0.00064 0.00132
Xe2 -0.00079 0.00267 0.00795

F5 moved by 0.01500 0.00000 -0.00014
F1 -0.00296 -0.01580 -0.00355
F2 0.00080 0.00021 -0.00038
F3 0.00034 0.00140 -0.00077
F4 0.00080 0.00185 -0.00136
F5 -0.07855 0.08770 0.01446
F6 0.00037 -0.00131 0.00165
Rb1 -0.00012 0.00072 0.00092
Rb2 -0.00041 -0.00061 0.00091
Xe1 0.00080 0.00070 -0.00004
Xe2 0.07892 -0.07485 -0.01183

F5 moved by -0.01500 0.00000 0.00014
F1 0.00228 0.01819 0.00417
F2 0.00040 0.00020 0.00096
F3 0.00023 0.00127 0.00007
F4 -0.00200 -0.00143 0.00076
F5 0.07736 -0.08520 -0.01537
F6 -0.00027 0.00019 -0.00010
Rb1 0.00113 -0.00169 -0.00077
Rb2 -0.00060 -0.00037 -0.00105
Xe1 -0.00190 -0.00163 0.00052
Xe2 -0.07662 0.07046 0.01081

F5 moved by 0.00000 0.01500 0.00000
F1 -0.01876 0.02494 0.00586
F2 0.00031 0.00031 0.00160
F3 0.00033 0.00139 0.00023
F4 -0.00140 -0.00126 0.00202
F5 0.08286 -0.15634 -0.02426
F6 0.00079 0.00105 0.00019
Rb1 0.00114 -0.00204 -0.00276
Rb2 -0.00059 -0.00021 -0.00195
Xe1 -0.00146 -0.00297 -0.00035
Xe2 -0.06323 0.13516 0.01943

F5 moved by 0.00000 -0.01500 0.00000
F1 0.01884 -0.02269 -0.00533
F2 0.00089 0.00011 -0.00105
F3 0.00021 0.00125 -0.00094
F4 0.00021 0.00172 -0.00253
F5 -0.08970 0.16386 0.02481
F6 -0.00069 -0.00216 0.00135
Rb1 -0.00015 0.00114 0.00287
Rb2 -0.00043 -0.00076 0.00182
Xe1 0.00037 0.00207 0.00072
Xe2 0.07045 -0.14453 -0.02172

F5 moved by -0.00259 0.00000 0.01478
F1 -0.00312 0.00732 -0.01585
F2 0.00099 0.00039 0.00474
F3 0.00191 0.00097 0.00232
F4 -0.00193 0.00018 0.00275
F5 0.02785 -0.03966 -0.03809
F6 0.00087 0.00017 0.00132
Rb1 0.00162 -0.00341 0.00431
Rb2 -0.00053 -0.00023 -0.00412
Xe1 -0.00295 -0.00154 -0.00004
Xe2 -0.02470 0.03583 0.04267

F5 moved by 0.00259 0.00000 -0.01478
F1 0.00257 -0.00475 0.01671
F2 0.00019 0.00002 -0.00415
F3 -0.00123 0.00172 -0.00289
F4 0.00072 0.00021 -0.00329
F5 -0.02772 0.03835 0.03622
F6 -0.00075 -0.00124 0.00019
Rb1 -0.00071 0.00263 -0.00462
Rb2 -0.00049 -0.00073 0.00395
Xe1 0.00170 0.00049 0.00056
Xe2 0.02570 -0.03669 -0.04268

Rb1 moved by 0.01500 0.00000 -0.00014
F1 0.00301 -0.00129 -0.00710
F2 0.02371 0.00012 0.00116
F3 0.00034 0.00133 -0.00037
F4 0.00052 0.00124 -0.00033
F5 -0.00066 0.00011 0.00027
F6 0.00014 -0.00049 0.00080
Rb1 -0.03411 0.00272 0.00579
Rb2 0.00386 -0.00057 -0.00092
Xe1 -0.00113 -0.00055 -0.00006
Xe2 0.00433 -0.00262 0.00075

Rb1 moved by -0.01500 0.00000 0.00014
F1 -0.00369 0.00410 0.00810
F2 -0.02266 0.00032 -0.00192
F3 0.00026 0.00136 -0.00031
F4 -0.00164 -0.00083 -0.00027
F5 0.00058 -0.00123 -0.00178
F6 -0.00003 -0.00062 0.00073
Rb1 0.03536 -0.00387 -0.00460
Rb2 -0.00489 -0.00040 0.00074
Xe1 -0.00003 -0.00047 0.00044
Xe2 -0.00325 0.00165 -0.00112

Rb1 moved by 0.00000 0.01500 0.00000
F1 -0.00191 0.00030 0.00385
F2 0.00111 0.00282 -0.00009
F3 0.00041 0.00163 -0.00067
F4 -0.00046 0.02621 -0.00012
F5 0.00114 -0.00216 -0.00358
F6 0.00018 -0.00027 0.00052
Rb1 0.00391 -0.04881 -0.00231
Rb2 -0.00040 0.01107 -0.00010
Xe1 -0.00094 -0.00171 0.00074
Xe2 -0.00303 0.01091 0.00176

Rb1 moved by 0.00000 -0.01500 0.00000
F1 0.00125 0.00242 -0.00308
F2 0.00011 -0.00242 0.00070
F3 0.00018 0.00102 -0.00002
F4 -0.00110 -0.02604 -0.00053
F5 -0.00122 0.00102 0.00213
F6 -0.00006 -0.00082 0.00099
Rb1 -0.00263 0.04812 0.00230
Rb2 -0.00057 -0.01204 -0.00021
Xe1 -0.00021 0.00070 -0.00028
Xe2 0.00425 -0.01197 -0.00199

Rb1 moved by -0.00259 0.00000 0.01478
F1 -0.00788 0.00439 0.00966
F2 -0.00228 -0.00008 0.01853
F3 0.00059 0.00176 -0.00415
F4 -0.00031 0.00015 0.00944
F5 0.00098 -0.00353 0.00390
F6 0.00097 0.00130 -0.00312
Rb1 0.01113 -0.00342 -0.05033
Rb2 -0.00206 -0.00052 0.00021
Xe1 -0.00154 -0.00266 0.01163
Xe2 0.00040 0.00261 0.00424

Rb1 moved by 0.00259 0.00000 -0.01478
F1 0.00678 -0.00137 -0.00835
F2 0.00385 0.00050 -0.01869
F3 0.00001 0.00093 0.00346
F4 -0.00085 0.00028 -0.00992
F5 -0.00099 0.00225 -0.00497
F6 -0.00085 -0.00239 0.00463
Rb1 -0.01015 0.00225 0.05001
Rb2 0.00108 -0.00045 -0.00025
Xe1 0.00038 0.00162 -0.01126
Xe2 0.00076 -0.00363 -0.00466

Xe1 moved by 0.01500 0.00000 -0.00014
F1 0.00083 0.00042 0.00082
F2 0.00050 0.00551 0.00372
F3 0.07247 0.06421 -0.01261
F4 -0.00090 0.00003 0.00113
F5 0.00127 -0.00148 -0.00292
F6 0.07842 0.06839 -0.01193
Rb1 -0.00005 -0.00086 -0.00110
Rb2 0.00326 0.00316 0.00039
Xe1 -0.15555 -0.14294 0.02098
Xe2 -0.00025 0.00356 0.00153

Xe1 moved by -0.01500 0.00000 0.00014
F1 -0.00144 0.00226 -0.00013
F2 0.00077 -0.00510 -0.00307
F3 -0.07268 -0.06501 0.01252
F4 -0.00030 0.00039 -0.00171
F5 -0.00140 0.00034 0.00133
F6 -0.07708 -0.06555 0.01283
Rb1 0.00107 -0.00011 0.00127
Rb2 -0.00431 -0.00415 -0.00049
Xe1 0.15390 0.14154 -0.02063
Xe2 0.00148 -0.00461 -0.00191

Xe1 moved by 0.00000 0.01500 0.00000
F1 0.00234 -0.00100 0.00020
F2 -0.00122 0.00530 0.00005
F3 0.06709 0.13775 -0.01781
F4 -0.00101 -0.00042 0.00289
F5 0.00111 -0.00306 -0.00159
F6 0.07575 0.14349 -0.02436
Rb1 0.00045 -0.00169 -0.00213
Rb2 0.00163 0.01094 -0.00283
Xe1 -0.14261 -0.30414 0.04541
Xe2 -0.00352 0.01283 0.00017

Xe1 moved by 0.00000 -0.01500 0.00000
F1 -0.00292 0.00368 0.00048
F2 0.00244 -0.00491 0.00041
F3 -0.07280 -0.14421 0.01874
F4 -0.00019 0.00084 -0.00345
F5 -0.00120 0.00198 0.00007
F6 -0.06923 -0.13618 0.02395
Rb1 0.00057 0.00072 0.00223
Rb2 -0.00259 -0.01194 0.00277
Xe1 0.14127 0.30387 -0.04459
Xe2 0.00465 -0.01385 -0.00063

Xe1 moved by -0.00259 0.00000 0.01478
F1 -0.00194 0.00010 0.00083
F2 0.00593 -0.00069 -0.00048
F3 -0.02681 -0.03058 0.03781
F4 -0.00099 0.00055 -0.00873
F5 -0.00053 -0.00095 -0.00083
F6 -0.02396 -0.03207 0.04381
Rb1 0.00047 0.00008 0.01171
Rb2 -0.00019 -0.00295 0.00441
Xe1 0.04555 0.06809 -0.09673
Xe2 0.00246 -0.00158 0.00820

Xe1 moved by 0.00259 0.00000 -0.01478
F1 0.00140 0.00265 -0.00045
F2 -0.00461 0.00113 0.00132
F3 0.02719 0.03292 -0.03909
F4 -0.00020 -0.00013 0.00818
F5 0.00049 -0.00021 -0.00086
F6 0.02436 0.03145 -0.04189
Rb1 0.00055 -0.00105 -0.01151
Rb2 -0.00081 0.00199 -0.00467
Xe1 -0.04698 -0.06937 0.09756
Xe2 -0.00139 0.00062 -0.00860
```

### The stretched cell

Its vectors, as rows in Å, are:

```
 4.2423   0.0000  -0.0242
 0.0000   5.4878   0.0000
-1.6287   0.0000   9.4030
```

It returned this stress in GPa, positive in tension:

```
 0.1565   0.0000  -0.0008
 0.0000   0.1672   0.0000
-0.0008   0.0000   0.1513
```

So its pressure is -0.1576 GPa from the relaxed cell's -0.0007, at a volume +1.20% from it. The largest force left on an atom is 1.4 meV/Å. Its displaced cells returned these forces in eV/Å, with the shifts in Å:

```
at rest
F1 -0.00047 0.00135 0.00023
F2 0.00062 0.00019 0.00026
F3 0.00047 0.00135 -0.00023
F4 -0.00062 0.00019 -0.00026
F5 0.00000 -0.00057 -0.00067
F6 0.00000 -0.00057 0.00067
Rb1 0.00068 -0.00043 0.00016
Rb2 -0.00068 -0.00043 -0.00016
Xe1 -0.00063 -0.00054 0.00013
Xe2 0.00063 -0.00054 -0.00013

F1 moved by 0.01500 0.00000 -0.00009
F1 -0.07769 0.08763 0.02266
F2 0.00103 0.00020 -0.00072
F3 -0.00020 0.00041 -0.00054
F4 0.00160 0.00256 0.00101
F5 -0.00253 -0.01948 -0.00335
F6 0.00001 -0.00077 0.00220
Rb1 0.00313 -0.00178 -0.00628
Rb2 -0.00062 -0.00056 0.00009
Xe1 0.00056 0.00220 -0.00142
Xe2 0.07472 -0.07039 -0.01365

F1 moved by -0.01500 0.00000 0.00009
F1 0.07762 -0.08832 -0.02249
F2 0.00020 0.00018 0.00124
F3 0.00113 0.00229 0.00008
F4 -0.00282 -0.00219 -0.00155
F5 0.00257 0.01868 0.00207
F6 -0.00001 -0.00037 -0.00081
Rb1 -0.00171 0.00081 0.00639
Rb2 -0.00074 -0.00030 -0.00042
Xe1 -0.00179 -0.00326 0.00165
Xe2 -0.07444 0.07246 0.01384

F1 moved by 0.00000 0.01500 0.00000
F1 0.09079 -0.16418 -0.02182
F2 0.00007 0.00029 0.00242
F3 0.00141 0.00334 0.00072
F4 -0.00209 -0.00056 -0.00415
F5 -0.01792 0.02216 0.00207
F6 -0.00002 -0.00046 0.00098
Rb1 -0.00156 -0.00155 0.00256
Rb2 -0.00069 -0.00011 -0.00044
Xe1 -0.00165 -0.00299 -0.00120
Xe2 -0.06835 0.14406 0.01886

F1 moved by 0.00000 -0.01500 0.00000
F1 -0.08503 0.15788 0.02077
F2 0.00117 0.00009 -0.00188
F3 -0.00048 -0.00061 -0.00114
F4 0.00081 0.00089 0.00367
F5 0.01721 -0.02290 -0.00328
F6 0.00003 -0.00063 0.00034
Rb1 0.00297 0.00062 -0.00227
Rb2 -0.00068 -0.00074 0.00008
Xe1 0.00035 0.00181 0.00147
Xe2 0.06364 -0.13642 -0.01775

F1 moved by -0.00256 0.00000 0.01478
F1 0.03443 -0.03430 -0.03898
F2 0.00067 0.00027 0.00553
F3 0.00028 0.00058 0.00266
F4 -0.00157 -0.00171 0.00232
F5 -0.00326 0.00784 -0.01739
F6 -0.00032 -0.00111 0.00283
Rb1 -0.00630 0.00289 0.00827
Rb2 -0.00074 -0.00011 -0.00386
Xe1 -0.00036 -0.00113 0.00126
Xe2 -0.02284 0.02677 0.03736

F1 moved by 0.00256 0.00000 -0.01478
F1 -0.03611 0.03761 0.04021
F2 0.00057 0.00010 -0.00503
F3 0.00064 0.00208 -0.00311
F4 0.00043 0.00216 -0.00284
F5 0.00320 -0.00888 0.01591
F6 0.00035 -0.00002 -0.00144
Rb1 0.00808 -0.00402 -0.00848
Rb2 -0.00062 -0.00076 0.00355
Xe1 -0.00088 -0.00003 -0.00071
Xe2 0.02435 -0.02826 -0.03806

F2 moved by 0.01500 0.00000 -0.00009
F1 -0.00005 0.00080 0.00032
F2 -0.02750 -0.00009 -0.00494
F3 0.00265 0.00277 -0.00087
F4 0.00029 0.00020 0.00026
F5 0.00021 -0.00090 -0.00026
F6 0.00130 0.00022 -0.00033
Rb1 0.02375 0.00009 0.00142
Rb2 0.00035 -0.00058 0.00012
Xe1 -0.00130 -0.00241 0.00476
Xe2 0.00029 -0.00010 -0.00050

F2 moved by -0.01500 0.00000 0.00009
F1 -0.00089 0.00192 0.00014
F2 0.02868 0.00051 0.00435
F3 -0.00175 -0.00009 0.00043
F4 -0.00154 0.00017 -0.00082
F5 -0.00021 -0.00025 -0.00107
F6 -0.00126 -0.00132 0.00169
Rb1 -0.02232 -0.00097 0.00020
Rb2 -0.00164 -0.00030 -0.00042
Xe1 -0.00004 0.00131 -0.00473
Xe2 0.00097 -0.00099 0.00025

F2 moved by 0.00000 0.01500 0.00000
F1 -0.00045 0.00144 0.00031
F2 0.00039 -0.03351 -0.00079
F3 -0.00186 0.00065 0.00129
F4 -0.00062 0.00322 0.00008
F5 -0.00001 -0.00045 -0.00051
F6 -0.00165 -0.00200 0.00021
Rb1 0.00058 0.00236 -0.00019
Rb2 -0.00163 0.02492 -0.00035
Xe1 0.00444 0.00458 0.00037
Xe2 0.00082 -0.00122 -0.00044

F2 moved by 0.00000 -0.01500 0.00000
F1 -0.00047 0.00124 0.00014
F2 0.00101 0.03366 0.00157
F3 0.00287 0.00211 -0.00181
F4 -0.00060 -0.00284 -0.00046
F5 0.00000 -0.00067 -0.00084
F6 0.00162 0.00085 0.00109
Rb1 0.00076 -0.00322 0.00035
Rb2 0.00005 -0.02557 -0.00008
Xe1 -0.00569 -0.00569 -0.00009
Xe2 0.00044 0.00014 0.00014

F2 moved by -0.00256 0.00000 0.01478
F1 -0.00147 0.00357 0.00532
F2 0.00087 -0.00088 -0.03092
F3 0.00136 0.00491 0.00267
F4 -0.00025 -0.00008 -0.00226
F5 -0.00059 0.00052 0.00334
F6 -0.00103 -0.00280 0.00356
Rb1 -0.00204 -0.00085 0.01864
Rb2 -0.00090 -0.00059 0.00937
Xe1 0.00220 -0.00049 -0.00186
Xe2 0.00185 -0.00330 -0.00787

F2 moved by 0.00256 0.00000 -0.01478
F1 0.00054 -0.00086 -0.00487
F2 0.00078 0.00134 0.03112
F3 -0.00044 -0.00230 -0.00315
F4 -0.00098 0.00045 0.00163
F5 0.00058 -0.00165 -0.00470
F6 0.00104 0.00170 -0.00225
Rb1 0.00303 -0.00002 -0.01764
Rb2 -0.00043 -0.00029 -0.00968
Xe1 -0.00354 -0.00058 0.00190
Xe2 -0.00058 0.00221 0.00763

F5 moved by 0.01500 0.00000 -0.00009
F1 -0.00306 -0.01639 -0.00343
F2 0.00082 0.00018 -0.00031
F3 0.00046 0.00137 -0.00058
F4 0.00067 0.00182 -0.00112
F5 -0.07929 0.08930 0.01273
F6 0.00022 -0.00129 0.00143
Rb1 0.00004 0.00078 0.00111
Rb2 -0.00060 -0.00056 0.00074
Xe1 0.00026 0.00067 -0.00019
Xe2 0.08049 -0.07589 -0.01039

F5 moved by -0.01500 0.00000 0.00009
F1 0.00205 0.01877 0.00382
F2 0.00042 0.00020 0.00085
F3 0.00045 0.00132 0.00012
F4 -0.00190 -0.00145 0.00057
F5 0.07810 -0.08671 -0.01350
F6 -0.00022 0.00014 -0.00006
Rb1 0.00132 -0.00164 -0.00078
Rb2 -0.00076 -0.00030 -0.00108
Xe1 -0.00148 -0.00168 0.00050
Xe2 -0.07798 0.07135 0.00957

F5 moved by 0.00000 0.01500 0.00000
F1 -0.01918 0.02367 0.00534
F2 0.00029 0.00030 0.00129
F3 0.00065 0.00142 0.00035
F4 -0.00137 -0.00121 0.00192
F5 0.08453 -0.15506 -0.02155
F6 0.00071 0.00090 0.00017
Rb1 0.00135 -0.00202 -0.00236
Rb2 -0.00074 -0.00015 -0.00187
Xe1 -0.00158 -0.00302 -0.00063
Xe2 -0.06466 0.13517 0.01732

F5 moved by 0.00000 -0.01500 0.00000
F1 0.01893 -0.02139 -0.00503
F2 0.00094 0.00007 -0.00079
F3 0.00023 0.00125 -0.00083
F4 0.00015 0.00163 -0.00238
F5 -0.09134 0.16247 0.02204
F6 -0.00072 -0.00205 0.00120
Rb1 0.00000 0.00122 0.00266
Rb2 -0.00062 -0.00072 0.00155
Xe1 0.00037 0.00205 0.00085
Xe2 0.07206 -0.14454 -0.01927

F5 moved by -0.00256 0.00000 0.01478
F1 -0.00278 0.00694 -0.01618
F2 0.00100 0.00035 0.00446
F3 0.00200 0.00103 0.00228
F4 -0.00182 0.00033 0.00263
F5 0.02630 -0.03717 -0.03578
F6 0.00072 0.00008 0.00125
Rb1 0.00188 -0.00311 0.00416
Rb2 -0.00068 -0.00020 -0.00401
Xe1 -0.00280 -0.00184 -0.00073
Xe2 -0.02382 0.03359 0.04193

F5 moved by 0.00256 0.00000 -0.01478
F1 0.00187 -0.00433 0.01680
F2 0.00022 0.00002 -0.00392
F3 -0.00099 0.00168 -0.00262
F4 0.00057 0.00001 -0.00313
F5 -0.02600 0.03572 0.03410
F6 -0.00069 -0.00118 0.00008
Rb1 -0.00063 0.00243 -0.00425
Rb2 -0.00068 -0.00066 0.00365
Xe1 0.00145 0.00071 0.00108
Xe2 0.02486 -0.03440 -0.04179

Rb1 moved by 0.01500 0.00000 -0.00009
F1 0.00191 -0.00087 -0.00657
F2 0.02360 0.00011 0.00092
F3 0.00052 0.00136 -0.00025
F4 0.00040 0.00103 -0.00040
F5 -0.00064 0.00011 0.00047
F6 0.00008 -0.00052 0.00072
Rb1 -0.03304 0.00279 0.00531
Rb2 0.00381 -0.00051 -0.00073
Xe1 -0.00119 -0.00059 -0.00017
Xe2 0.00455 -0.00290 0.00070

Rb1 moved by -0.01500 0.00000 0.00009
F1 -0.00292 0.00368 0.00728
F2 -0.02248 0.00029 -0.00171
F3 0.00041 0.00135 -0.00019
F4 -0.00158 -0.00065 -0.00016
F5 0.00065 -0.00127 -0.00180
F6 -0.00007 -0.00062 0.00065
Rb1 0.03461 -0.00380 -0.00391
Rb2 -0.00518 -0.00035 0.00036
Xe1 -0.00008 -0.00050 0.00041
Xe2 -0.00334 0.00186 -0.00093

Rb1 moved by 0.00000 0.01500 0.00000
F1 -0.00178 0.00029 0.00355
F2 0.00115 0.00297 -0.00005
F3 0.00059 0.00165 -0.00053
F4 -0.00061 0.02533 -0.00013
F5 0.00120 -0.00221 -0.00325
F6 0.00013 -0.00027 0.00046
Rb1 0.00406 -0.04713 -0.00204
Rb2 -0.00058 0.01075 -0.00020
Xe1 -0.00101 -0.00177 0.00064
Xe2 -0.00316 0.01038 0.00155

Rb1 moved by 0.00000 -0.01500 0.00000
F1 0.00078 0.00246 -0.00301
F2 0.00010 -0.00260 0.00061
F3 0.00033 0.00102 0.00008
F4 -0.00089 -0.02517 -0.00048
F5 -0.00118 0.00103 0.00196
F6 -0.00012 -0.00084 0.00088
Rb1 -0.00250 0.04651 0.00223
Rb2 -0.00075 -0.01162 -0.00029
Xe1 -0.00025 0.00069 -0.00032
Xe2 0.00448 -0.01149 -0.00165

Rb1 moved by -0.00256 0.00000 0.01478
F1 -0.00731 0.00428 0.00900
F2 -0.00243 -0.00005 0.01794
F3 0.00069 0.00161 -0.00389
F4 -0.00045 0.00018 0.00937
F5 0.00112 -0.00324 0.00371
F6 0.00087 0.00111 -0.00301
Rb1 0.01070 -0.00319 -0.04781
Rb2 -0.00197 -0.00046 -0.00026
Xe1 -0.00149 -0.00243 0.01108
Xe2 0.00028 0.00218 0.00386

Rb1 moved by 0.00256 0.00000 -0.01478
F1 0.00591 -0.00126 -0.00795
F2 0.00403 0.00044 -0.01809
F3 0.00025 0.00110 0.00343
F4 -0.00076 0.00021 -0.00981
F5 -0.00102 0.00194 -0.00464
F6 -0.00086 -0.00224 0.00435
Rb1 -0.00940 0.00214 0.04767
Rb2 0.00064 -0.00040 0.00004
Xe1 0.00022 0.00133 -0.01086
Xe2 0.00098 -0.00326 -0.00413

Xe1 moved by 0.01500 0.00000 -0.00009
F1 0.00071 0.00036 0.00069
F2 0.00001 0.00525 0.00311
F3 0.07457 0.06557 -0.01119
F4 -0.00095 0.00000 0.00095
F5 0.00085 -0.00155 -0.00270
F6 0.07989 0.06986 -0.01084
Rb1 0.00012 -0.00082 -0.00086
Rb2 0.00325 0.00339 0.00016
Xe1 -0.15823 -0.14559 0.01896
Xe2 -0.00022 0.00353 0.00172

Xe1 moved by -0.01500 0.00000 0.00009
F1 -0.00166 0.00234 -0.00024
F2 0.00129 -0.00488 -0.00252
F3 -0.07462 -0.06652 0.01130
F4 -0.00029 0.00038 -0.00149
F5 -0.00087 0.00039 0.00130
F6 -0.07856 -0.06696 0.01162
Rb1 0.00125 -0.00004 0.00121
Rb2 -0.00464 -0.00427 -0.00046
Xe1 0.15655 0.14419 -0.01877
Xe2 0.00154 -0.00464 -0.00195

Xe1 moved by 0.00000 0.01500 0.00000
F1 0.00227 -0.00105 0.00013
F2 -0.00124 0.00532 -0.00006
F3 0.06866 0.13713 -0.01513
F4 -0.00105 -0.00049 0.00246
F5 0.00117 -0.00310 -0.00177
F6 0.07680 0.14346 -0.02199
Rb1 0.00062 -0.00166 -0.00177
Rb2 0.00171 0.01049 -0.00248
Xe1 -0.14549 -0.30235 0.04021
Xe2 -0.00346 0.01226 0.00041

Xe1 moved by 0.00000 -0.01500 0.00000
F1 -0.00319 0.00375 0.00031
F2 0.00249 -0.00496 0.00049
F3 -0.07413 -0.14333 0.01605
F4 -0.00019 0.00087 -0.00298
F5 -0.00117 0.00198 0.00042
F6 -0.07030 -0.13624 0.02161
Rb1 0.00074 0.00080 0.00207
Rb2 -0.00303 -0.01137 0.00222
Xe1 0.14407 0.30183 -0.03948
Xe2 0.00470 -0.01334 -0.00070

Xe1 moved by -0.00256 0.00000 0.01478
F1 -0.00214 0.00024 0.00073
F2 0.00545 -0.00044 -0.00116
F3 -0.02567 -0.02803 0.03676
F4 -0.00097 0.00051 -0.00827
F5 -0.00047 -0.00115 -0.00137
F6 -0.02299 -0.03003 0.04294
Rb1 0.00056 0.00011 0.01130
Rb2 -0.00052 -0.00266 0.00386
Xe1 0.04415 0.06321 -0.09232
Xe2 0.00260 -0.00176 0.00755

Xe1 moved by 0.00256 0.00000 -0.01478
F1 0.00127 0.00254 -0.00057
F2 -0.00410 0.00084 0.00193
F3 0.02645 0.03051 -0.03779
F4 -0.00026 -0.00013 0.00777
F5 0.00052 -0.00003 -0.00012
F6 0.02323 0.02929 -0.04120
Rb1 0.00081 -0.00097 -0.01090
Rb2 -0.00083 0.00180 -0.00430
Xe1 -0.04568 -0.06459 0.09298
Xe2 -0.00141 0.00073 -0.00780
```

### The modes' shifts

Each relaxed mode's eigenvector was applied to the two cells' dynamical matrices, which gives its frequency in each to first order and keeps the modes paired. The bulk modulus from the two cells is 0.3180/0.02400 = 13.2 GPa. For the highest mode the slope is (494.20 − 492.85)/0.3180 = 4.25 cm⁻¹ per GPa, and its Grüneisen parameter, the modulus times the slope over the frequency, is 13.2 × 4.25/493.7 = 0.11. An error bar is half the difference between the slopes from squeezing and from stretching, so it holds both the noise and the curvature.

| cm⁻¹ | Symmetry | Squeezed | Stretched | Slope (cm⁻¹ per GPa) | Grüneisen parameter | Kinetic energy and motion |
| --- | --- | --- | --- | --- | --- | --- |
| 30.30 | A | 32.97 | 28.01 | 15.59 ± 1.09 | 6.82 | Xe 69%, F 26%; shifts XeF₂ groups |
| 32.86 | B | 34.97 | 31.12 | 12.11 ± 1.03 | 4.88 | Rb 39%, Xe 38%, F 23% |
| 47.37 | B | 48.75 | 46.21 | 7.99 ± 0.65 | 2.24 | Xe 60%, F 25%, Rb 15%; shifts XeF₂ groups |
| 47.78 | A | 48.51 | 47.21 | 4.08 ± 0.49 | 1.13 | Rb 55%, Xe 25%, F 20% |
| 54.20 | A | 55.78 | 53.23 | 8.03 ± 1.85 | 1.96 | Rb 58%, F 36% |
| 70.31 | A | 72.90 | 67.92 | 15.65 ± 0.51 | 2.95 | Xe 73%, F 21%; shifts XeF₂ groups |
| 78.12 | B | 80.02 | 76.42 | 11.32 ± 0.51 | 1.92 | Rb 43%, F 30%, Xe 27% |
| 84.17 | B | 86.18 | 82.64 | 11.14 ± 1.44 | 1.75 | F 72%, Rb 19%; turns XeF₂ groups |
| 85.01 | A | 87.31 | 83.14 | 13.12 ± 1.25 | 2.05 | F 70%, Rb 21%; turns XeF₂ groups |
| 94.02 | A | 95.63 | 92.53 | 9.74 ± 0.29 | 1.37 | Rb 81% |
| 95.27 | B | 96.52 | 94.19 | 7.31 ± 0.45 | 1.02 | Rb 67%, F 27% |
| 127.78 | A | 130.97 | 124.73 | 19.64 ± 0.28 | 2.04 | F 91%; turns XeF₂ groups |
| 128.28 | B | 131.61 | 125.10 | 20.50 ± 0.32 | 2.12 | F 94%; turns XeF₂ groups |
| 161.89 | A | 162.89 | 160.91 | 6.21 ± 0.01 | 0.51 | F 86% |
| 170.22 | B | 170.88 | 169.57 | 4.15 ± 0.03 | 0.32 | F 77%, Rb 23% |
| 185.77 | A | 186.99 | 184.28 | 8.52 ± 0.96 | 0.61 | F 83%, Rb 16% |
| 189.69 | B | 191.84 | 187.63 | 13.24 ± 0.17 | 0.92 | F 81% |
| 192.26 | A | 194.58 | 189.93 | 14.61 ± 0.19 | 1.01 | F 91% |
| 197.34 | B | 198.62 | 195.85 | 8.72 ± 0.70 | 0.59 | F 86% |
| 206.59 | B | 207.95 | 205.29 | 8.36 ± 0.12 | 0.54 | F 80%; bends XeF₂ groups |
| 207.74 | A | 209.04 | 206.51 | 7.94 ± 0.20 | 0.51 | F 80%, Xe 18%; bends XeF₂ groups |
| 239.10 | B | 240.31 | 237.99 | 7.30 ± 0.27 | 0.40 | F 86%; bends XeF₂ groups |
| 243.46 | A | 244.44 | 242.59 | 5.80 ± 0.28 | 0.32 | F 85%; bends XeF₂ groups |
| 478.38 | A | 478.10 | 478.37 | -0.84 ± 0.93 | -0.02 | F 78%, Xe 22%; stretches Xe–F out of phase |
| 485.16 | B | 484.78 | 485.24 | -1.44 ± 0.94 | -0.04 | F 77%, Xe 23%; stretches Xe–F out of phase |
| 489.98 | A | 490.42 | 489.20 | 3.83 ± 1.09 | 0.10 | F 100%; stretches Xe–F symmetrically |
| 493.69 | B | 494.20 | 492.85 | 4.25 ± 1.10 | 0.11 | F 100%; stretches Xe–F symmetrically |

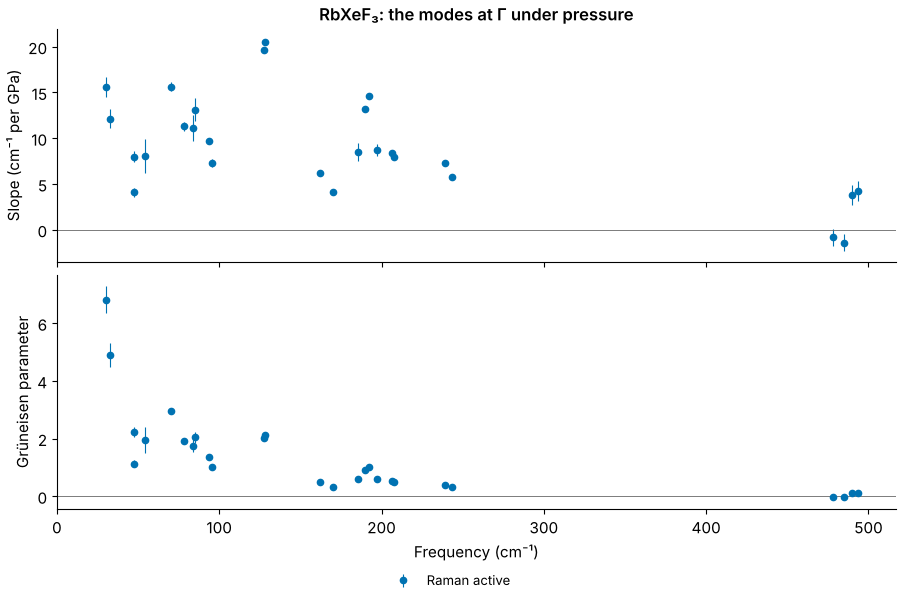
The slope with pressure (top) and the Grüneisen parameter (bottom) of each mode at Γ of polymorph S37 of RbXeF3. An error bar is half the difference between the slopes from squeezing and from stretching.

The error bars are numerical, and rounded up. They leave out the functional's own error, which is usually the larger, and all effects of temperature.

```
Our DFT code, r²SCAN+rVV10, the forces in the squeezed cell: 10 atoms (P2_1 at rest), 6×4×3 k-points, 500 eV, 10 s (median of 11 runs) on 16 CPU threads (Intel(R) Xeon(R) Processor @ 2.30GHz)
Our DFT code, r²SCAN+rVV10, the forces in the squeezed cell: 10 atoms (P2_1 at rest), 6×4×3 k-points, 500 eV, 15 s (median of 5 runs) on 16 CPU threads (Intel(R) Xeon(R) Processor @ 2.60GHz)
Our DFT code, r²SCAN+rVV10, the forces in the squeezed cell: 10 atoms (P2_1 at rest), 6×4×3 k-points, 500 eV, 15 s (median of 3 runs) on 16 CPU threads (Intel(R) Xeon(R) Processor)
Our DFT code, r²SCAN+rVV10, the forces in the squeezed cell: 10 atoms (P2_1 at rest), 6×4×3 k-points, 500 eV, 17 s (median of 8 runs) on 16 CPU threads (Intel(R) Xeon(R) Processor @ 2.50GHz)
Our DFT code, r²SCAN+rVV10, the forces in the squeezed cell: 10 atoms (P2_1 at rest), 6×4×3 k-points, 500 eV, 10 s (median of 4 runs) on 16 CPU threads (Intel(R) Xeon(R) Processor @ 2.70GHz)
Our DFT code, r²SCAN+rVV10, the forces in the stretched cell: 10 atoms (P2_1 at rest), 6×4×3 k-points, 500 eV, 9 s (median of 13 runs) on 16 CPU threads (Intel(R) Xeon(R) Processor @ 2.30GHz)
Our DFT code, r²SCAN+rVV10, the forces in the stretched cell: 10 atoms (P2_1 at rest), 6×4×3 k-points, 500 eV, 11 s (median of 4 runs) on 16 CPU threads (Intel(R) Xeon(R) Processor)
Our DFT code, r²SCAN+rVV10, the forces in the stretched cell: 10 atoms (P2_1 at rest), 6×4×3 k-points, 500 eV, 18 s (median of 7 runs) on 16 CPU threads (Intel(R) Xeon(R) Processor @ 2.50GHz)
Our DFT code, r²SCAN+rVV10, the forces in the stretched cell: 10 atoms (P2_1 at rest), 6×4×3 k-points, 500 eV, 13 s (median of 5 runs) on 16 CPU threads (Intel(R) Xeon(R) Processor @ 2.60GHz)
Our DFT code, r²SCAN+rVV10, the forces in the stretched cell: 10 atoms (P2_1 at rest), 6×4×3 k-points, 500 eV, 10 s (median of 2 runs) on 16 CPU threads (Intel(R) Xeon(R) Processor @ 2.70GHz)
```

## Photoelasticity: polymorph S37 of RbXeF3

The modes are from r²SCAN+rVV10, and the response to a field from r²SCAN, in our DFT code.

A strain changes the refractive indices. The photoelastic tensor p is the slope of the inverse of ε∞ against the strain.

The relaxed cell was strained in each of the six ways, in both senses, with the atoms held at their fractional places. The stress in GPa, positive in tension, and the forces in eV/Å are from r²SCAN+rVV10 on a mesh of 7×5×3 k-points. ε∞ is from r²SCAN on a mesh of 5×4×2. Shears are engineering strains, and tensors are listed as xx, yy, zz, yz, xz and xy. Our DFT code returned:

```
strain xx +1%
stress 0.4347 0.4941 0.1797 0.0000 -0.0440 0.0000
ε∞ 2.369011 2.580842 2.205654 0.000000 -0.038957 0.000000
F1 -0.04050 0.07029 0.00876
F2 -0.00563 -0.00047 0.01990
F3 0.04050 0.07029 -0.00876
F4 0.00563 -0.00047 -0.01990
F5 0.04946 -0.07452 -0.01253
F6 -0.04946 -0.07452 0.01253
Rb1 -0.01373 0.00368 -0.02293
Rb2 0.01373 0.00368 0.02293
Xe1 0.00887 0.00100 0.00847
Xe2 -0.00887 0.00100 -0.00847

strain xx -1%
stress -0.4535 -0.5071 -0.1981 0.0000 0.0456 0.0000
ε∞ 2.383328 2.597407 2.218633 0.000000 -0.040266 0.000000
F1 0.04039 -0.07147 -0.00839
F2 0.00625 0.00067 -0.02159
F3 -0.04039 -0.07147 0.00839
F4 -0.00625 0.00067 0.02159
F5 -0.04959 0.07760 0.01234
F6 0.04959 0.07760 -0.01234
Rb1 0.01439 -0.00443 0.02594
Rb2 -0.01439 -0.00443 -0.02594
Xe1 -0.00968 -0.00237 -0.00979
Xe2 0.00968 -0.00237 0.00979

strain yy +1%
stress 0.4789 1.2875 0.1632 0.0000 -0.0900 0.0000
ε∞ 2.382604 2.598489 2.216906 0.000000 -0.041834 0.000000
F1 -0.11420 0.18909 0.02839
F2 -0.00871 0.00556 0.00013
F3 0.11420 0.18909 -0.02839
F4 0.00871 0.00556 -0.00013
F5 0.11418 -0.18497 -0.03561
F6 -0.11418 -0.18497 0.03561
Rb1 -0.00436 -0.00535 -0.00083
Rb2 0.00436 -0.00535 0.00083
Xe1 0.00186 -0.00434 -0.00057
Xe2 -0.00186 -0.00434 0.00057

strain yy -1%
stress -0.5232 -1.3884 -0.1730 0.0000 0.1010 0.0000
ε∞ 2.370289 2.580561 2.208882 0.000000 -0.037443 0.000000
F1 0.12489 -0.20204 -0.03079
F2 0.01097 -0.00598 0.00035
F3 -0.12489 -0.20204 0.03079
F4 -0.01097 -0.00598 -0.00035
F5 -0.12475 0.19841 0.03816
F6 0.12475 0.19841 -0.03816
Rb1 0.00593 0.00552 0.00192
Rb2 -0.00593 0.00552 -0.00192
Xe1 -0.00251 0.00410 0.00010
Xe2 0.00251 0.00410 -0.00010

strain zz +1%
stress 0.1818 0.1696 0.3085 0.0000 -0.0027 0.0000
ε∞ 2.359166 2.572314 2.196661 0.000000 -0.040657 0.000000
F1 0.00406 0.00285 -0.00294
F2 -0.00435 -0.00203 0.01245
F3 -0.00406 0.00285 0.00294
F4 0.00435 -0.00203 -0.01245
F5 0.00330 -0.00381 -0.00978
F6 -0.00330 -0.00381 0.00978
Rb1 -0.00708 0.00286 -0.00292
Rb2 0.00708 0.00286 0.00292
Xe1 0.00596 0.00013 -0.00477
Xe2 -0.00596 0.00013 0.00477

strain zz -1%
stress -0.1959 -0.1665 -0.3375 0.0000 0.0032 0.0000
ε∞ 2.392652 2.606168 2.227502 0.000000 -0.038561 0.000000
F1 -0.00472 -0.00130 0.00273
F2 0.00562 0.00237 -0.01215
F3 0.00472 -0.00130 -0.00273
F4 -0.00562 0.00237 0.01215
F5 -0.00318 0.00377 0.01038
F6 0.00318 0.00377 -0.01038
Rb1 0.00795 -0.00323 0.00202
Rb2 -0.00795 -0.00323 -0.00202
Xe1 -0.00711 -0.00162 0.00466
Xe2 0.00711 -0.00162 -0.00466

strain yz +2%
stress -0.0013 0.0050 -0.0054 0.2600 -0.0018 -0.1928
ε∞ 2.376124 2.589292 2.212238 0.001543 -0.039692 -0.005891
F1 -0.03597 0.06863 -0.00207
F2 -0.00191 -0.00139 -0.00319
F3 -0.03471 -0.06726 -0.00417
F4 -0.00192 0.00170 -0.00420
F5 0.03387 -0.06577 -0.00594
F6 0.03381 0.06612 -0.00557
Rb1 -0.01129 -0.00723 0.00416
Rb2 -0.01127 0.00668 0.00728
Xe1 0.01454 0.00668 0.00797
Xe2 0.01486 -0.00814 0.00572

strain yz -2%
stress -0.0013 0.0050 -0.0054 -0.2600 -0.0018 0.1928
ε∞ 2.376124 2.589292 2.212238 -0.001543 -0.039692 0.005891
F1 0.03471 -0.06726 0.00417
F2 0.00192 0.00170 0.00420
F3 0.03597 0.06863 0.00207
F4 0.00191 -0.00139 0.00319
F5 -0.03381 0.06612 0.00557
F6 -0.03387 -0.06577 0.00594
Rb1 0.01127 0.00668 -0.00728
Rb2 0.01129 -0.00723 -0.00416
Xe1 -0.01486 -0.00814 -0.00572
Xe2 -0.01454 0.00668 -0.00797

strain xz +2%
stress -0.1057 -0.1921 -0.0237 0.0000 0.2873 0.0000
ε∞ 2.376344 2.585325 2.209019 0.000000 -0.048370 0.000000
F1 0.00749 -0.02236 0.02181
F2 0.04577 -0.00293 -0.00871
F3 -0.00749 -0.02236 -0.02181
F4 -0.04577 -0.00293 0.00871
F5 -0.02784 0.04425 0.00663
F6 0.02784 0.04425 -0.00663
Rb1 -0.04103 -0.01355 -0.01455
Rb2 0.04103 -0.01355 0.01455
Xe1 -0.00548 -0.00542 0.02072
Xe2 0.00548 -0.00542 -0.02072

strain xz -2%
stress 0.0734 0.1895 -0.0120 0.0000 -0.2863 0.0000
ε∞ 2.375487 2.593296 2.215455 0.000000 -0.030967 0.000000
F1 -0.00865 0.02405 -0.01863
F2 -0.04432 0.00331 0.00558
F3 0.00865 0.02405 0.01863
F4 0.04432 0.00331 -0.00558
F5 0.02698 -0.04335 -0.00880
F6 -0.02698 -0.04335 0.00880
Rb1 0.04357 0.01160 0.01832
Rb2 -0.04357 0.01160 -0.01832
Xe1 0.00324 0.00439 -0.02312
Xe2 -0.00324 0.00439 0.02312

strain xy +2%
stress -0.0100 -0.0491 -0.0067 -0.1932 0.0060 0.9074
ε∞ 2.377375 2.589760 2.213741 -0.003510 -0.039639 0.020344
F1 0.14261 -0.25023 -0.03750
F2 -0.00379 0.00092 -0.00341
F3 0.13129 0.22840 -0.03415
F4 -0.00439 -0.00069 -0.00379
F5 -0.14978 0.26164 0.03887
F6 -0.13701 -0.23786 0.03431
Rb1 0.00779 -0.00852 -0.01422
Rb2 0.00677 0.00765 -0.01406
Xe1 0.00244 0.00190 0.01687
Xe2 0.00407 -0.00318 0.01709

strain xy -2%
stress -0.0100 -0.0491 -0.0067 0.1932 0.0060 -0.9074
ε∞ 2.377375 2.589760 2.213741 0.003510 -0.039639 -0.020344
F1 -0.13129 0.22840 0.03415
F2 0.00439 -0.00069 0.00379
F3 -0.14261 -0.25023 0.03750
F4 0.00379 0.00092 0.00341
F5 0.13701 -0.23786 -0.03431
F6 0.14978 0.26164 -0.03887
Rb1 -0.00677 0.00765 0.01406
Rb2 -0.00779 -0.00852 0.01422
Xe1 -0.00407 -0.00318 -0.01709
Xe2 -0.00244 0.00190 -0.01687
```

For the strain xx, ε∞ xx has the slope (2.369011 − 2.383328)/0.02 = -0.7159. The slope of the inverse is −ε∞⁻¹ (slope) ε∞⁻¹. Here and for the indices, ε∞ is the unstrained one of the permittivity's run, from a mesh of 5×4×2, whose xx, yy, zz, yz, xz and xy are 2.3792, 2.5894, 2.2152, 0.0000, -0.0426, 0.0000. With the light's pairs xx, yy, zz, yz, xz and xy as rows and the strains as columns, and averaged over the symmetry, p with the atoms held is:

```
 0.126  -0.107   0.297   0.000  -0.001   0.000
 0.124  -0.134   0.252   0.000   0.030   0.000
 0.132  -0.080   0.315   0.000   0.036   0.000
 0.000   0.000   0.000  -0.013   0.000   0.027
-0.008   0.038   0.031   0.000   0.083   0.000
 0.000   0.000   0.000   0.048   0.000  -0.165
```

The strain's forces shift the atoms by the inverse of the force constants times those forces, and the Raman tensors turn the shifts into a further change of ε∞, 4π/V times their product. That adds:

```
 0.148   0.392  -0.041   0.000  -0.045   0.000
 0.201   0.422   0.047   0.000  -0.030   0.000
 0.192   0.355   0.053   0.000   0.013   0.000
 0.000   0.000   0.000  -0.001   0.000  -0.053
-0.096  -0.115  -0.108   0.000  -0.058   0.000
 0.000   0.000   0.000  -0.038   0.000   0.152
```

So the whole tensor is:

```
 0.274   0.285   0.256   0.000  -0.046   0.000
 0.324   0.288   0.299   0.000   0.000   0.000
 0.324   0.275   0.368   0.000   0.049   0.000
 0.000   0.000   0.000  -0.013   0.000  -0.026
-0.104  -0.077  -0.077   0.000   0.025   0.000
 0.000   0.000   0.000   0.009   0.000  -0.012
```

Its largest entry is p₃₃ = 0.368. The entries with the atoms held miss the crystal's symmetry by up to 0.0000, the tests of the frequencies move the ions' part by up to 0.0008, and the Raman tensors' error by up to 0.0019. The k-mesh wasn't tested, so there is no error bar. The cutoff and the size of the strains weren't tested.

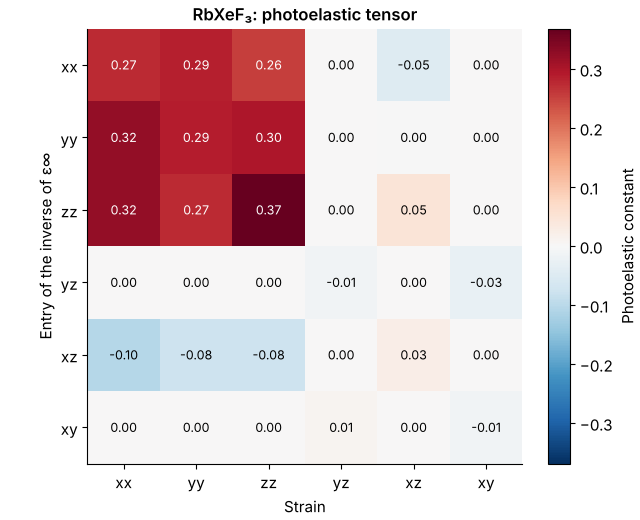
The photoelastic constants of polymorph S37 of RbXeF3, with the atoms free: the change of each entry of the inverse of ε∞ for each strain.

The same stresses and forces give the elastic constants in GPa, with the atoms free:

```
17.1   7.8  10.4   0.0  -2.0   0.0
 7.8  34.3  10.5   0.0  -1.2   0.0
10.4  10.5  25.0   0.0  -1.0   0.0
 0.0   0.0   0.0   8.6   0.0   0.7
-2.0  -1.2  -1.0   0.0   5.4   0.0
 0.0   0.0   0.0   0.7   0.0   7.8
```

Their inverse gives the strains for a pressure of 1 GPa as -4.4613, -1.4964, -1.5915, 0.0000, -2.2681, 0.0000%. Through p, ε∞ then changes by 0.11179, 0.15780 and 0.12647 along x, y and z, and over 2n that is 0.03624, 0.04903 and 0.04249 in the index for each GPa.

Sound bends light in proportion to n⁶p²/ρv³. The density ρ is 4207 kg/m³, and the speed v of a compression along each axis, taken as √(C/ρ) with that axis's own constant, is 2016, 2854 and 2439 m/s. With the light's polarisation as rows and the sound's direction as columns, the figures in 10⁻¹⁵ s³/kg are:

```
29.27  11.19  14.45
52.91  14.76  25.46
33.03   8.38  24.16
```

That leaves out the coupling to shear waves along an axis of low symmetry.

These are this log's own runs. The modes and the unstrained crystal's tensors are from those of the earlier logs, whose wall times name their builds.

```
Our DFT code, r²SCAN+rVV10, the stress and forces of a strained cell: 10 atoms (P2_1 at rest), 7×5×3 k-points, 500 eV, 30 s (median of 3 runs) on 16 CPU threads (Intel(R) Xeon(R) Processor @ 2.70GHz)
Our DFT code, r²SCAN, ε∞ of a strained cell: 10 atoms (P2_1 at rest), 5×4×2 k-points, 500 eV, 110 s (median of 4 runs) on 16 CPU threads (Intel(R) Xeon(R) Processor @ 2.50GHz); the unmoved cell's ε∞ took 13 s, but in a newer build
Our DFT code, r²SCAN+rVV10, the stress and forces of a strained cell: 10 atoms (P2_1 at rest), 7×5×3 k-points, 500 eV, 96 s (median of 6 runs) on 16 CPU threads (Intel(R) Xeon(R) Processor @ 2.50GHz)
Our DFT code, r²SCAN, ε∞ of a strained cell: 10 atoms (P2_1 at rest), 5×4×2 k-points, 500 eV, 50 s (median of 4 runs) on 16 CPU threads (Intel(R) Xeon(R) Processor @ 2.30GHz); the unmoved cell's ε∞ took 13 s, but in a newer build
Our DFT code, r²SCAN, ε∞ of a strained cell: 10 atoms (P2_1 at rest), 5×4×2 k-points, 500 eV, 50 s (median of 2 runs) on 16 CPU threads (Intel(R) Xeon(R) Processor @ 2.70GHz); the unmoved cell's ε∞ took 13 s, but in a newer build
Our DFT code, r²SCAN+rVV10, the stress and forces of a strained cell: 10 atoms (P2_1 at rest), 7×5×3 k-points, 500 eV, 34 s (median of 3 runs) on 16 CPU threads (Intel(R) Xeon(R) Processor @ 2.30GHz)
Our DFT code, r²SCAN, ε∞ of a strained cell: 10 atoms (P2_1 at rest), 5×4×2 k-points, 500 eV, 53 s on 16 CPU threads (Intel(R) Xeon(R) Processor); the unmoved cell's ε∞ took 13 s, but in a newer build
Our DFT code, r²SCAN, ε∞ of a strained cell: 10 atoms (P2_1 at rest), 5×4×2 k-points, 500 eV, 89 s on 16 CPU threads (Intel(R) Xeon(R) Processor @ 2.60GHz); the unmoved cell's ε∞ took 13 s, but in a newer build
```
